# Simulated properties of Ta5Sb4As5Se8N18, polymorph F2

The nominal charges in Ta5Sb4As5Se8N18 are Ta +5, Sb +5, As +5, Se -2 and N -3. A structure search gave the polymorphs and their orderings their names. “The learned potential” is the interatomic potential of that search. PET-MAD and PET-OMat are open learned potentials, and are named wherever they're used. These logs supplement a report on the compound, whose other calculations supply the inputs that aren't derived here.

F2-1, one ordering of polymorph F2, as relaxed in r²SCAN+rVV10 with no U, in fractional coordinates:
P1; a 3.574, b 11.651, c 21.420, α 96.8, β 93.4, γ 98.8
Ta 0.158 0.953 0.807
Ta 0.501 0.631 0.821
Ta 0.876 0.436 0.743
Ta 0.344 0.301 0.842
Ta 0.728 0.136 0.746
Sb 0.322 0.019 0.169
Sb 0.728 0.945 0.009
Sb 0.066 0.620 0.021
Sb 0.640 0.635 0.209
As 0.236 0.215 0.659
As 0.321 0.099 0.057
As 0.981 0.414 0.071
As 0.727 0.025 0.898
As 0.511 0.419 0.149
Se 0.340 0.433 0.648
Se 0.911 0.165 0.216
Se 0.478 0.511 0.925
Se 0.133 0.989 0.685
Se 0.101 0.782 0.889
Se 0.842 0.234 0.929
Se 0.565 0.804 0.754
Se 0.654 0.734 0.109
N 0.441 0.016 0.359
N 0.009 0.691 0.614
N 0.568 0.512 0.471
N 0.829 0.302 0.797
N 0.544 0.341 0.340
N 0.294 0.941 0.326
N 0.972 0.602 0.778
N 0.206 0.178 0.484
N 0.400 0.449 0.790
N 0.073 0.234 0.455
N 0.688 0.932 0.491
N 0.183 0.660 0.371
N 0.095 0.720 0.408
N 0.614 0.960 0.539
N 0.594 0.420 0.316
N 0.710 0.460 0.502
N 0.136 0.715 0.571
N 0.247 0.133 0.805
Ta has 5 to 7 Se/N at 1.97–2.80 Å; Sb has 1 to 4 Se at 2.55–3.93 Å (uncounted ones from 3.57, among them N); As has 0 to 2 Se at 2.41–2.73 Å; N–N contacts of 1.10 Å; As–As contacts of 2.44 Å.
By those neighbours, the Ta polyhedra share corners and edges with one another and form sheets; the Sb polyhedra share corners and edges with one another and form chains; no two As share an anion. All the bonds between cations and anions together form isolated groups, chains and sheets.

A calculation below may use another cell or other axes, or relax the structure again.

## Charges and bonding of Ta5Sb4As5Se8N18 in polymorph F2

Values are for ordering F2-1 (P1) alone. It stands for 100% of this polymorph's weight at 300 K, which includes any orderings that have no DFT of their own.

Bader's analysis divides space at the surfaces across which the electron density has no gradient, so that each nucleus has a basin. The basins were found in the density of all electrons, rebuilt from the projector-augmented waves, with the weights of Yu and Trinkle in critic2. The smooth valence density was then added up in them, since a grid can't resolve the cusps at the nuclei.

The cell has 40 atoms, and these vectors in Å, which fix the axes x, y and z and all fractional coordinates: a₁ = (3.5738, 0.0008, 0.0007); a₂ = (-1.7801, 11.5141, -0.0061); a₃ = (-1.2829, -2.7443, 21.2046). The density is that of r²SCAN+rVV10 in VASP at 600 eV, on a 9×3×2 mesh of k-points, and is tabulated on a grid of 54×180×320 points.

```
       N       E                     dE             d eps       ncg     rms          rms(c)
DAV:   1    -0.716173983969E+03   -0.71617E+03   -0.13708E+01 21024   0.221E+01    0.721E+01
DAV:   2    -0.715601952509E+03    0.57203E+00   -0.22089E+00 21776   0.113E+01    0.502E+01
DAV:   3    -0.716451635594E+03   -0.84968E+00   -0.20981E+00 21144   0.124E+01    0.912E+00
DAV:   4    -0.715530539182E+03    0.92110E+00   -0.93287E-01 21568   0.124E+01    0.105E+00
DAV:   5    -0.715589849872E+03   -0.59311E-01   -0.37886E-01 22728   0.256E+00    0.159E+00
DAV:   6    -0.715590903438E+03   -0.10536E-02   -0.75529E-02 22896   0.116E+00    0.875E-01
DAV:   7    -0.715589989822E+03    0.91362E-03   -0.15986E-02 22352   0.736E-01    0.406E-01
DAV:   8    -0.715590457606E+03   -0.46778E-03   -0.83231E-03 21376   0.356E-01    0.881E-02
DAV:   9    -0.715590603325E+03   -0.14572E-03   -0.17712E-03 20984   0.252E-01    0.675E-02
DAV:  10    -0.715590661580E+03   -0.58255E-04   -0.62415E-04 16488   0.993E-02    0.253E-02
DAV:  11    -0.715590677310E+03   -0.15729E-04   -0.22651E-04 12856   0.815E-02    0.755E-03
DAV:  12    -0.715590685886E+03   -0.85763E-05   -0.88048E-05 10984   0.633E-02
   1 F= -.71559069E+03 E0= -.71558529E+03  d E =-.107841E-01
```

This is critic2's table, with the atoms in order of atomic number. Volumes are in bohr³, each of 0.14818 Å³. The last column has the valence electrons in each basin, and the columns cp, ncp and mult, which label the sites, aren't used. Nor are Pop and Lap, the sums of the whole density and its Laplacian, which the cusps spoil.

```
* Integrated atomic properties
# Integrable properties 1 to 4
# Id   cp   ncp   Name  Z   mult     Volume            Pop             Lap          electrons
  1    1    1      N    7   --   1.40789759E+02  7.04451854E+00 -2.20836770E-01  5.00167286E+00
  2    2    2      N    7   --   1.19104654E+02  6.97653688E+00 -2.87976867E-01  5.00504727E+00
  3    3    3      N    7   --   1.31556349E+02  7.00027315E+00 -4.83540555E-02  5.00423141E+00
  4    4    4      N    7   --   7.21032540E+01  8.57596859E+00 -1.32605604E-01  6.56234447E+00
  5    5    5      N    7   --   1.35196246E+02  6.95677860E+00  6.37404346E-02  4.98172669E+00
  6    6    6      N    7   --   1.46714893E+02  7.00849900E+00 -5.29341559E-01  5.01747164E+00
  7    7    7      N    7   --   9.14345065E+01  8.42149807E+00  4.26418813E-02  6.42194859E+00
  8    8    8      N    7   --   1.33629984E+02  7.07534553E+00 -1.06753117E-01  4.99912298E+00
  9    9    9      N    7   --   7.26264253E+01  8.53680024E+00 -1.12419324E+00  6.51993941E+00
  10   10   10     N    7   --   1.33826227E+02  7.00496768E+00 -4.01953088E-02  5.00910121E+00
  11   11   11     N    7   --   1.36814967E+02  7.02671380E+00  3.35388655E-01  5.02289704E+00
  12   12   12     N    7   --   1.32976713E+02  7.02548227E+00 -4.74339882E-02  5.02399064E+00
  13   13   13     N    7   --   1.36953609E+02  6.97450273E+00  3.83406889E-02  4.98695663E+00
  14   14   14     N    7   --   1.27729270E+02  6.98154923E+00  2.59740313E-02  4.98859042E+00
  15   15   15     N    7   --   1.32449682E+02  7.04793992E+00 -2.32697472E-01  5.03781917E+00
  16   16   16     N    7   --   1.24030521E+02  6.99033494E+00 -7.94362694E-02  5.00745392E+00
  17   17   17     N    7   --   1.36430268E+02  6.99480441E+00 -3.96457930E-02  5.01858187E+00
  18   18   18     N    7   --   7.46066362E+01  8.55361295E+00 -4.92291983E-01  6.54501832E+00
  19   19   19     As   33  --   1.99127393E+02  3.38730528E+01 -7.04659955E-01  1.52908509E+01
  20   20   20     As   33  --   1.87228221E+02  3.27342445E+01  9.91691443E-02  1.53561442E+01
  21   21   21     As   33  --   1.76630576E+02  3.17771532E+01 -6.14079797E-02  1.50632066E+01
  22   22   22     As   33  --   1.42326438E+02  3.18606609E+01  2.33159338E-01  1.52947560E+01
  23   23   23     As   33  --   1.86296997E+02  3.15465991E+01  1.26591738E-01  1.50883949E+01
  24   24   24     Se   34  --   2.30912998E+02  3.34759255E+01  2.89599989E-01  6.72628752E+00
  25   25   25     Se   34  --   2.45983700E+02  3.33812149E+01 -6.33662813E-02  6.57952530E+00
  26   26   26     Se   34  --   1.88716854E+02  4.00152667E+01  7.24799305E-01  6.83726825E+00
  27   27   27     Se   34  --   1.90593398E+02  3.75385877E+01 -7.27228787E-01  6.71144897E+00
  28   28   28     Se   34  --   1.76704487E+02  3.33096719E+01  2.23821316E-01  6.86507567E+00
  29   29   29     Se   34  --   1.83722329E+02  3.34578951E+01 -1.41912114E-01  6.60714185E+00
  30   30   30     Se   34  --   1.79243744E+02  3.33051411E+01  8.34585435E-02  6.73065844E+00
  31   31   31     Se   34  --   1.95220986E+02  3.43774250E+01 -2.55733752E-01  6.64078964E+00
  32   32   32     Sb   51  --   2.03027575E+02  4.84271237E+01  4.47111714E-01  1.42696320E+01
  33   33   33     Sb   51  --   1.80481303E+02  4.99565322E+01 -1.71047851E-01  1.45184922E+01
  34   34   34     Sb   51  --   1.62370959E+02  4.80250818E+01  4.41373302E-01  1.41929244E+01
  35   35   35     Sb   51  --   2.66462184E+02  4.88582360E+01  2.07228310E-01  1.45504341E+01
  36   36   36     Ta   73  --   9.16069602E+01  6.68145126E+01  1.86545063E+00  1.13402474E+01
  37   37   37     Ta   73  --   8.03350664E+01  6.81489852E+01 -9.68874403E-02  1.07372374E+01
  38   38   38     Ta   73  --   7.70717968E+01  6.51043403E+01 -3.40037731E-02  1.06308852E+01
  39   39   39     Ta   73  --   7.55333788E+01  6.55212860E+01  2.80792410E-01  1.06359323E+01
  40   40   40     Ta   73  --   8.95278199E+01  6.58012330E+01  1.09368533E-01  1.11787537E+01
------------------------------------------------------------------------------------------------
  Sum                            5.88809913E+03  1.09950630E+03  8.34128600E-12  3.38000002E+02
```

critic2 took 11.2 s, reading the grids included, with 16 threads (AMD EPYC).

The basins hold 338.000 of the cell's 338 valence electrons, and fill 872.53 of its 872.53 Å³. An atom's charge is the valence count that the calculation gives it, less the electrons N in its basin. Its radius is that of a sphere of the basin's volume.

| Site | Atoms | Fractional position | Valence | N | Charge (e) | Volume (Å³) | Radius (Å) |
| --- | --- | --- | --- | --- | --- | --- | --- |
| Ta1 | 1 | 0.158 0.953 0.807 | 13 | 11.340 | +1.660 | 13.57 | 1.48 |
| Ta2 | 1 | 0.501 0.631 0.821 | 13 | 10.737 | +2.263 | 11.90 | 1.42 |
| Ta3 | 1 | 0.876 0.436 0.743 | 13 | 10.631 | +2.369 | 11.42 | 1.40 |
| Ta4 | 1 | 0.344 0.301 0.842 | 13 | 10.636 | +2.364 | 11.19 | 1.39 |
| Ta5 | 1 | 0.728 0.136 0.746 | 13 | 11.179 | +1.821 | 13.27 | 1.47 |
| Sb1 | 1 | 0.322 0.019 0.169 | 15 | 14.270 | +0.730 | 30.09 | 1.93 |
| Sb2 | 1 | 0.728 0.945 0.009 | 15 | 14.518 | +0.482 | 26.74 | 1.86 |
| Sb3 | 1 | 0.066 0.620 0.021 | 15 | 14.193 | +0.807 | 24.06 | 1.79 |
| Sb4 | 1 | 0.640 0.635 0.209 | 15 | 14.550 | +0.450 | 39.49 | 2.11 |
| As1 | 1 | 0.236 0.215 0.659 | 15 | 15.291 | -0.291 | 29.51 | 1.92 |
| As2 | 1 | 0.321 0.099 0.057 | 15 | 15.356 | -0.356 | 27.74 | 1.88 |
| As3 | 1 | 0.981 0.414 0.071 | 15 | 15.063 | -0.063 | 26.17 | 1.84 |
| As4 | 1 | 0.727 0.025 0.898 | 15 | 15.295 | -0.295 | 21.09 | 1.71 |
| As5 | 1 | 0.511 0.419 0.149 | 15 | 15.088 | -0.088 | 27.61 | 1.87 |
| Se1 | 1 | 0.340 0.433 0.648 | 6 | 6.726 | -0.726 | 34.22 | 2.01 |
| Se2 | 1 | 0.911 0.165 0.216 | 6 | 6.580 | -0.580 | 36.45 | 2.06 |
| Se3 | 1 | 0.478 0.511 0.925 | 6 | 6.837 | -0.837 | 27.96 | 1.88 |
| Se4 | 1 | 0.133 0.989 0.685 | 6 | 6.711 | -0.711 | 28.24 | 1.89 |
| Se5 | 1 | 0.101 0.782 0.889 | 6 | 6.865 | -0.865 | 26.18 | 1.84 |
| Se6 | 1 | 0.842 0.234 0.929 | 6 | 6.607 | -0.607 | 27.22 | 1.87 |
| Se7 | 1 | 0.565 0.804 0.754 | 6 | 6.731 | -0.731 | 26.56 | 1.85 |
| Se8 | 1 | 0.654 0.734 0.109 | 6 | 6.641 | -0.641 | 28.93 | 1.90 |
| N1 | 1 | 0.441 0.016 0.359 | 5 | 5.002 | -0.002 | 20.86 | 1.71 |
| N2 | 1 | 0.009 0.691 0.614 | 5 | 5.005 | -0.005 | 17.65 | 1.62 |
| N3 | 1 | 0.568 0.512 0.471 | 5 | 5.004 | -0.004 | 19.49 | 1.67 |
| N4 | 1 | 0.829 0.302 0.797 | 5 | 6.562 | -1.562 | 10.68 | 1.37 |
| N5 | 1 | 0.544 0.341 0.340 | 5 | 4.982 | +0.018 | 20.03 | 1.68 |
| N6 | 1 | 0.294 0.941 0.326 | 5 | 5.018 | -0.018 | 21.74 | 1.73 |
| N7 | 1 | 0.972 0.602 0.778 | 5 | 6.422 | -1.422 | 13.55 | 1.48 |
| N8 | 1 | 0.206 0.178 0.484 | 5 | 4.999 | +0.001 | 19.80 | 1.68 |
| N9 | 1 | 0.400 0.449 0.790 | 5 | 6.520 | -1.520 | 10.76 | 1.37 |
| N10 | 1 | 0.073 0.234 0.455 | 5 | 5.009 | -0.009 | 19.83 | 1.68 |
| N11 | 1 | 0.688 0.932 0.491 | 5 | 5.023 | -0.023 | 20.27 | 1.69 |
| N12 | 1 | 0.183 0.660 0.371 | 5 | 5.024 | -0.024 | 19.71 | 1.68 |
| N13 | 1 | 0.095 0.720 0.408 | 5 | 4.987 | +0.013 | 20.29 | 1.69 |
| N14 | 1 | 0.614 0.960 0.539 | 5 | 4.989 | +0.011 | 18.93 | 1.65 |
| N15 | 1 | 0.594 0.420 0.316 | 5 | 5.038 | -0.038 | 19.63 | 1.67 |
| N16 | 1 | 0.710 0.460 0.502 | 5 | 5.008 | -0.008 | 18.38 | 1.64 |
| N17 | 1 | 0.136 0.715 0.571 | 5 | 5.019 | -0.019 | 20.22 | 1.69 |
| N18 | 1 | 0.247 0.133 0.805 | 5 | 6.545 | -1.545 | 11.06 | 1.38 |

For an error bar the charges were found again in r²SCAN with lighter settings: 500 eV, a 7×2×1 mesh, a grid of 48×144×256 points and no rVV10.

```
* Integrated atomic properties
# Integrable properties 1 to 4
# Id   cp   ncp   Name  Z   mult     Volume            Pop             Lap          electrons
  1    1    1      N    7   --   1.40926014E+02  7.05276572E+00  1.08068301E-01  5.00656429E+00
  2    2    2      N    7   --   1.19287002E+02  6.98820916E+00  1.50369482E-01  5.01985846E+00
  3    3    3      N    7   --   1.31176718E+02  6.96561134E+00 -1.97352796E-01  4.98980344E+00
  4    4    4      N    7   --   7.20853652E+01  8.57166891E+00 -1.46734520E+00  6.55998902E+00
  5    5    5      N    7   --   1.36445426E+02  7.20106283E+00  1.61002376E-01  5.06017646E+00
  6    6    6      N    7   --   1.46665733E+02  6.96351680E+00 -2.56119091E-01  5.01172299E+00
  7    7    7      N    7   --   9.14392880E+01  8.43030206E+00 -2.82302726E+00  6.42072136E+00
  8    8    8      N    7   --   1.32806531E+02  7.00992867E+00 -4.55395983E-02  4.95566128E+00
  9    9    9      N    7   --   7.23995552E+01  8.50644771E+00  2.71478518E+00  6.51607509E+00
  10   10   10     N    7   --   1.34746242E+02  7.00120081E+00 -1.48312943E-01  5.05160761E+00
  11   11   11     N    7   --   1.36447892E+02  7.05641592E+00  9.24665298E-02  5.01023784E+00
  12   12   12     N    7   --   1.32769222E+02  7.11781969E+00  7.97216681E-02  5.03286351E+00
  13   13   13     N    7   --   1.36972261E+02  6.92429368E+00 -8.10661741E-02  4.97801468E+00
  14   14   14     N    7   --   1.27955658E+02  6.99130450E+00 -2.50613233E-02  5.00007746E+00
  15   15   15     N    7   --   1.31203416E+02  6.92498073E+00 -1.49296895E-01  4.96014750E+00
  16   16   16     N    7   --   1.24357276E+02  6.98708234E+00 -5.46377399E-01  5.02129832E+00
  17   17   17     N    7   --   1.36141417E+02  7.02322739E+00  2.38010956E-01  5.00275841E+00
  18   18   18     N    7   --   7.43111753E+01  8.63546114E+00 -5.86505052E-01  6.54027152E+00
  19   19   19     As   33  --   1.98477226E+02  3.32900955E+01  9.11872616E-01  1.52772700E+01
  20   20   20     As   33  --   1.87059159E+02  3.17284434E+01 -4.37489608E-01  1.53512411E+01
  21   21   21     As   33  --   1.76949154E+02  3.22646047E+01 -5.44865035E-02  1.50721039E+01
  22   22   22     As   33  --   1.42296961E+02  3.25261611E+01 -2.81100184E-01  1.52937068E+01
  23   23   23     As   33  --   1.86242754E+02  3.15758031E+01 -1.53148415E-01  1.50879144E+01
  24   24   24     Se   34  --   2.30567158E+02  3.34986236E+01 -4.83423630E-01  6.71945597E+00
  25   25   25     Se   34  --   2.46096389E+02  3.30059998E+01 -1.03353051E-01  6.57657053E+00
  26   26   26     Se   34  --   1.88880291E+02  3.34366673E+01  4.13437404E-01  6.84715722E+00
  27   27   27     Se   34  --   1.89998951E+02  3.31086212E+01  2.45590176E-01  6.70265680E+00
  28   28   28     Se   34  --   1.76103509E+02  3.32194515E+01  8.81804554E-02  6.85342663E+00
  29   29   29     Se   34  --   1.83144814E+02  3.31056962E+01 -1.98330580E-01  6.59507163E+00
  30   30   30     Se   34  --   1.79141372E+02  3.55898811E+01  2.59466675E-01  6.72776924E+00
  31   31   31     Se   34  --   1.95518419E+02  3.32999730E+01 -1.04298824E-02  6.65016109E+00
  32   32   32     Sb   51  --   2.02644217E+02  4.76406583E+01  2.58277179E-01  1.42640419E+01
  33   33   33     Sb   51  --   1.80380288E+02  5.10921104E+01  2.25017014E-01  1.45158009E+01
  34   34   34     Sb   51  --   1.62486061E+02  4.91247317E+01  6.23702558E-01  1.41958654E+01
  35   35   35     Sb   51  --   2.67539420E+02  4.72707363E+01  9.13563921E-02  1.45766857E+01
  36   36   36     Ta   73  --   9.16521654E+01  6.46006565E+01  2.20558708E-01  1.13370527E+01
  37   37   37     Ta   73  --   8.07625086E+01  7.69112390E+01 -1.62691812E+00  1.07441102E+01
  38   38   38     Ta   73  --   7.76185236E+01  8.17808116E+01  1.96900300E+00  1.06390511E+01
  39   39   39     Ta   73  --   7.57833911E+01  6.32287349E+01  9.48170484E-01  1.06397148E+01
  40   40   40     Ta   73  --   9.06202076E+01  7.30701188E+01 -1.24373459E-01  1.11953239E+01
------------------------------------------------------------------------------------------------
  Sum                            5.88809913E+03  1.11672112E+03  9.78896131E-12  3.38000001E+02
```

critic2 took 4.5 s, reading the grids included, with 16 threads (AMD EPYC).

The error bar is the size of the change in each element's mean. It covers the settings, but neither the functional nor the choice of how to divide space.

| Element | First run (e) | Lighter settings (e) | ± |
| --- | --- | --- | --- |
| Ta | +2.095 | +2.089 | 0.006 |
| Sb | +0.617 | +0.612 | 0.005 |
| As | -0.219 | -0.216 | 0.002 |
| Se | -0.712 | -0.709 | 0.003 |
| N | -0.342 | -0.341 | 0.001 |

Hirshfeld's rule divides space otherwise. It shares the density at each point among the atoms in proportion to their free, neutral densities, and usually gives smaller charges. Here it was applied to the smooth valence density of the first run.

```
* Integrated atomic properties
# Integrable properties 1 to 4
# Id   cp   ncp   Name  Z   mult     Volume            Pop             Lap          electrons
  1    1    1      N    7   --   1.41381765E+02  7.03329241E+00 -1.48426658E-02  4.99040829E+00
  2    2    2      N    7   --   1.17542968E+02  6.96626893E+00 -9.93365046E-02  4.99458947E+00
  3    3    3      N    7   --   1.29068234E+02  7.00410773E+00 -3.11683568E-02  5.00808957E+00
  4    4    4      N    7   --   4.50726786E+01  7.36270728E+00 -1.76906249E+00  5.32775579E+00
  5    5    5      N    7   --   1.35602415E+02  6.96495735E+00 -1.97245721E-02  4.98984350E+00
  6    6    6      N    7   --   1.40815128E+02  7.00119223E+00 -9.56156455E-02  5.01017935E+00
  7    7    7      N    7   --   5.66265667E+01  7.34483795E+00 -1.60314033E+00  5.32501519E+00
  8    8    8      N    7   --   1.32164787E+02  7.07471854E+00 -4.03387437E-02  4.99852964E+00
  9    9    9      N    7   --   4.63730642E+01  7.36423789E+00 -1.81370164E+00  5.32897910E+00
  10   10   10     N    7   --   1.33991456E+02  7.00032738E+00  5.24645424E-03  5.00445084E+00
  11   11   11     N    7   --   1.35642901E+02  7.01148534E+00 -6.29758918E-03  5.00763756E+00
  12   12   12     N    7   --   1.30698217E+02  7.01064198E+00 -6.73993522E-02  5.00914940E+00
  13   13   13     N    7   --   1.37724287E+02  6.98042420E+00  1.22789011E-02  4.99287708E+00
  14   14   14     N    7   --   1.27027651E+02  6.98779651E+00 -5.42027728E-02  4.99480077E+00
  15   15   15     N    7   --   1.26613290E+02  7.01260250E+00 -1.27925769E-01  5.00248614E+00
  16   16   16     N    7   --   1.24220539E+02  6.97829984E+00 -2.15090793E-02  4.99531440E+00
  17   17   17     N    7   --   1.32686894E+02  6.98351392E+00 -3.79722887E-02  5.00723428E+00
  18   18   18     N    7   --   4.78048571E+01  7.33681368E+00 -1.83553160E+00  5.31165836E+00
  19   19   19     As   33  --   1.89443059E+02  3.36123751E+01 -7.31526973E-02  1.49836904E+01
  20   20   20     As   33  --   1.75956668E+02  3.24535716E+01 -2.10886885E-01  1.50404193E+01
  21   21   21     As   33  --   1.75176437E+02  3.17250439E+01 -1.94005662E-02  1.49995255E+01
  22   22   22     As   33  --   1.32283713E+02  3.15513608E+01 -1.04342954E-01  1.49217899E+01
  23   23   23     As   33  --   1.86288805E+02  3.14854166E+01 -1.38258688E-02  1.50143595E+01
  24   24   24     Se   34  --   2.00510139E+02  3.28588274E+01 -5.96901562E-01  6.13756452E+00
  25   25   25     Se   34  --   2.16918767E+02  3.29389087E+01 -4.86143530E-01  6.15507838E+00
  26   26   26     Se   34  --   1.52913997E+02  3.93164325E+01 -8.99098309E-01  6.15899660E+00
  27   27   27     Se   34  --   1.71048003E+02  3.68880896E+01 -6.14487814E-01  6.09017681E+00
  28   28   28     Se   34  --   1.46129802E+02  3.25941168E+01 -8.93790399E-01  6.17229568E+00
  29   29   29     Se   34  --   1.60358515E+02  3.29132106E+01 -6.54624139E-01  6.09836043E+00
  30   30   30     Se   34  --   1.55953000E+02  3.26478392E+01 -6.16589934E-01  6.09805920E+00
  31   31   31     Se   34  --   1.68812202E+02  3.38602733E+01 -7.36009008E-01  6.14375462E+00
  32   32   32     Sb   51  --   2.37730099E+02  4.89875991E+01  7.01063408E-01  1.48232536E+01
  33   33   33     Sb   51  --   1.98016124E+02  5.03412172E+01  4.54615233E-01  1.49348531E+01
  34   34   34     Sb   51  --   1.92608887E+02  4.86270980E+01  8.34773963E-01  1.47870494E+01
  35   35   35     Sb   51  --   2.92029874E+02  4.91822173E+01  5.15821597E-01  1.48777230E+01
  36   36   36     Ta   73  --   1.38433047E+02  6.83099026E+01  1.58023188E+00  1.28384496E+01
  37   37   37     Ta   73  --   1.45387171E+02  6.99956969E+01  2.42822795E+00  1.25741709E+01
  38   38   38     Ta   73  --   1.42481174E+02  6.70133265E+01  2.53271003E+00  1.25521880E+01
  39   39   39     Ta   73  --   1.33859219E+02  6.74355783E+01  2.58320495E+00  1.25551551E+01
  40   40   40     Ta   73  --   1.34702731E+02  6.73499681E+01  1.90884870E+00  1.27440893E+01
------------------------------------------------------------------------------------------------
  Sum                            5.88809913E+03  1.09950630E+03 -9.14305298E-10  3.38000002E+02
```

critic2 took 12.0 s, reading the grids included, with 16 threads (AMD EPYC).

| Element | Valence | Mean N | Hirshfeld charge (e) | Bader charge (e) |
| --- | --- | --- | --- | --- |
| Ta | 13 | 12.653 | +0.347 | +2.095 |
| Sb | 15 | 14.856 | +0.144 | +0.617 |
| As | 15 | 14.992 | +0.008 | -0.219 |
| Se | 6 | 6.132 | -0.132 | -0.712 |
| N | 5 | 5.072 | -0.072 | -0.342 |

The nominal charges are oxidation states that were assumed with the composition, and not calculated, so they need not be this structure's. Against them the mean Bader charges are Ta +2.10 for +5 (42%), Sb +0.62 for +5 (12%), As -0.22 for +5 (the opposite sign), Se -0.71 for -2 (36%) and N -0.34 for -3 (11%).

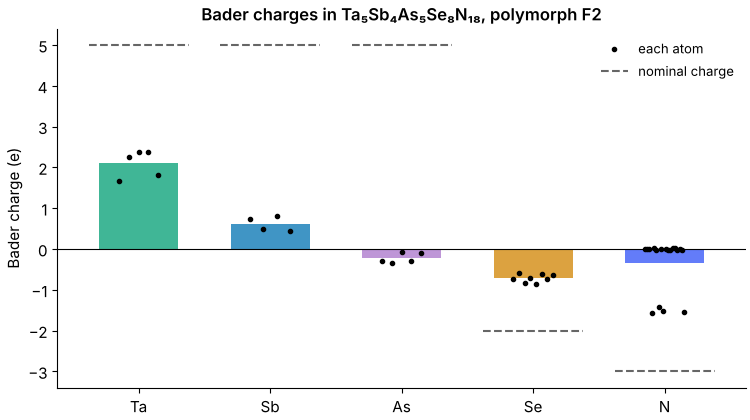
The Bader charge of each atom (dots) and each element's mean (bars), with the assumed nominal charges (dashed).

Neighbours are pairs with no third atom in the sphere that they span, and within 1.2 times either atom's nearest distance, with each distance scaled by the two covalent radii. A contact with under a fifth of the density of the densest one between the same elements is left out, as is one whose line dips twice. Along each pair's straight line the density of all electrons was interpolated, and its least value found. That lies close to the bond critical point of an unbent bond. It is low where closed shells touch, and higher where electrons are shared. Its place divides the distance into two radii.

| Pair | Distance (Å) | In the cell | Least density (e/Å³) | First radius (Å) | Second radius (Å) |
| --- | --- | --- | --- | --- | --- |
| N10–N8 | 1.097 | 1 | 4.815 | 0.55 | 0.55 |
| N11–N14 | 1.097 | 1 | 4.812 | 0.55 | 0.55 |
| N12–N13 | 1.097 | 1 | 4.815 | 0.55 | 0.55 |
| N16–N3 | 1.097 | 1 | 4.815 | 0.55 | 0.55 |
| N1–N6 | 1.098 | 1 | 4.811 | 0.55 | 0.55 |
| N15–N5 | 1.098 | 1 | 4.807 | 0.55 | 0.55 |
| N17–N2 | 1.098 | 1 | 4.808 | 0.55 | 0.55 |
| Ta3–N7 | 1.966 | 1 | 1.065 | 1.04 | 0.92 |
| Ta4–N18 | 1.998 | 1 | 0.970 | 1.06 | 0.94 |
| Ta2–N7 | 2.017 | 2 | 0.927 | 1.07 | 0.95 |
| Ta4–N4 | 2.029 | 2 | 0.912 | 1.08 | 0.95 |
| Ta3–N4 | 2.048 | 1 | 0.887 | 1.06 | 0.98 |
| Ta3–N9 | 2.052 | 1 | 0.876 | 1.09 | 0.96 |
| Ta3–N9 | 2.053 | 1 | 0.876 | 1.09 | 0.96 |
| Ta1–N18 | 2.077 | 1 | 0.787 | 1.08 | 1.00 |
| Ta5–N4 | 2.078 | 1 | 0.794 | 1.10 | 0.98 |
| Ta2–N9 | 2.110 | 1 | 0.757 | 1.12 | 0.99 |
| Ta4–N9 | 2.146 | 1 | 0.699 | 1.12 | 1.03 |
| Ta5–N18 | 2.200 | 2 | 0.616 | 1.14 | 1.06 |
| As3–As5 | 2.440 | 2 | 0.565 | 1.22 | 1.22 |
| Sb2–As2 | 2.632 | 2 | 0.476 | 1.32 | 1.32 |
| Sb4–As5 | 2.642 | 1 | 0.475 | 1.32 | 1.32 |
| Sb2–As4 | 2.648 | 1 | 0.468 | 1.30 | 1.35 |
| Sb1–As2 | 2.685 | 1 | 0.448 | 1.34 | 1.34 |
| Sb3–As3 | 2.725 | 1 | 0.429 | 1.36 | 1.36 |
| As4–Se6 | 2.414 | 1 | 0.595 | 1.16 | 1.26 |
| As1–Se1 | 2.550 | 1 | 0.441 | 1.20 | 1.35 |
| As1–Se4 | 2.731 | 1 | 0.307 | 1.28 | 1.45 |
| Sb4–Se8 | 2.552 | 1 | 0.520 | 1.22 | 1.33 |
| Sb1–Se2 | 2.563 | 1 | 0.520 | 1.23 | 1.33 |
| Sb1–Se2 | 2.564 | 1 | 0.520 | 1.23 | 1.33 |
| Sb3–Se8 | 2.803 | 1 | 0.343 | 1.35 | 1.46 |
| Sb3–Se8 | 2.804 | 1 | 0.342 | 1.35 | 1.46 |
| Sb3–Se3 | 2.882 | 1 | 0.298 | 1.38 | 1.50 |
| Sb3–Se3 | 2.885 | 1 | 0.297 | 1.38 | 1.50 |
| Ta2–Se7 | 2.604 | 1 | 0.514 | 1.25 | 1.35 |
| Ta1–Se7 | 2.630 | 1 | 0.459 | 1.26 | 1.37 |
| Ta1–Se7 | 2.631 | 1 | 0.459 | 1.26 | 1.37 |
| Ta5–Se4 | 2.681 | 1 | 0.418 | 1.26 | 1.42 |
| Ta5–Se4 | 2.682 | 1 | 0.417 | 1.26 | 1.42 |
| Ta1–Se4 | 2.686 | 1 | 0.398 | 1.26 | 1.42 |
| Ta3–Se1 | 2.695 | 1 | 0.414 | 1.27 | 1.43 |
| Ta3–Se1 | 2.696 | 1 | 0.413 | 1.27 | 1.43 |
| Ta2–Se3 | 2.756 | 1 | 0.361 | 1.30 | 1.46 |
| Ta4–Se6 | 2.761 | 1 | 0.366 | 1.30 | 1.46 |
| Ta4–Se6 | 2.762 | 1 | 0.366 | 1.30 | 1.46 |
| Ta2–Se5 | 2.764 | 1 | 0.358 | 1.30 | 1.46 |
| Ta2–Se5 | 2.768 | 1 | 0.355 | 1.30 | 1.47 |
| Ta1–Se5 | 2.800 | 1 | 0.330 | 1.29 | 1.51 |
| Ta4–Se3 | 2.802 | 1 | 0.310 | 1.32 | 1.49 |
| Ta1–As4 | 2.699 | 1 | 0.389 | 1.30 | 1.40 |
| Ta1–As4 | 2.701 | 1 | 0.388 | 1.30 | 1.40 |
| Ta5–As1 | 2.801 | 1 | 0.335 | 1.34 | 1.46 |
| Ta5–As1 | 2.802 | 1 | 0.334 | 1.34 | 1.46 |

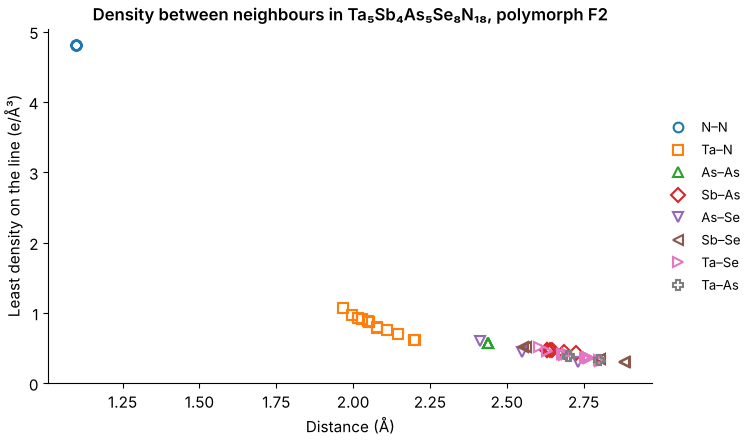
The least electron density on the straight line between each pair of neighbours, against their distance.

This is the density in e/Å³ along the densest contact of each pair of elements, against the share of the way from the first atom to the second.

| Share | N–N, 1.10 Å | Ta–N, 1.97 Å | As–As, 2.44 Å | Sb–As, 2.63 Å | As–Se, 2.41 Å | Sb–Se, 2.56 Å | Ta–Se, 2.60 Å | Ta–As, 2.70 Å |
| --- | --- | --- | --- | --- | --- | --- | --- | --- |
| 0.15 | 23.8 | 99 | 25.4 | 24.4 | 26.5 | 25.6 | 29.6 | 25.3 |
| 0.20 | 9.46 | 28.8 | 6.92 | 10.3 | 7.31 | 11.4 | 9.78 | 8.62 |
| 0.25 | 6.05 | 11.9 | 2.29 | 3.68 | 2.39 | 4.2 | 4.41 | 3.8 |
| 0.30 | 5.25 | 6.24 | 1.14 | 1.5 | 1.15 | 1.68 | 2.06 | 1.71 |
| 0.35 | 5.03 | 3.5 | 0.798 | 0.808 | 0.79 | 0.874 | 1.05 | 0.839 |
| 0.40 | 4.91 | 2.07 | 0.658 | 0.571 | 0.656 | 0.609 | 0.659 | 0.508 |
| 0.45 | 4.84 | 1.38 | 0.59 | 0.496 | 0.604 | 0.529 | 0.529 | 0.402 |
| 0.50 | 4.82 | 1.1 | 0.565 | 0.476 | 0.6 | 0.525 | 0.521 | 0.394 |
| 0.55 | 4.84 | 1.08 | 0.59 | 0.499 | 0.649 | 0.573 | 0.583 | 0.442 |
| 0.60 | 4.92 | 1.23 | 0.659 | 0.569 | 0.753 | 0.672 | 0.704 | 0.538 |
| 0.65 | 5.03 | 1.53 | 0.797 | 0.682 | 0.926 | 0.834 | 0.888 | 0.679 |
| 0.70 | 5.25 | 1.99 | 1.14 | 0.923 | 1.26 | 1.11 | 1.17 | 0.925 |
| 0.75 | 6.05 | 2.6 | 2.29 | 1.65 | 2.28 | 1.82 | 1.82 | 1.56 |
| 0.80 | 9.47 | 3.33 | 6.92 | 4.72 | 6.62 | 4.88 | 4.57 | 4.19 |
| 0.85 | 23.8 | 4.45 | 25.4 | 18.7 | 25.7 | 19.9 | 18.5 | 16.8 |

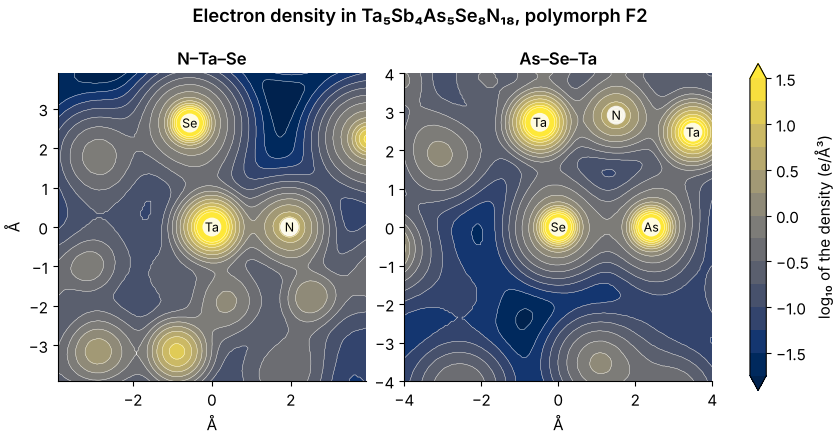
The density of all electrons in planes through N–Ta–Se and As–Se–Ta, with contours a quarter of a decade apart. Atoms within 0.35 Å of a plane are labelled.

The electron localisation function, ELF, is near 1 where electrons pair, 0.5 in a uniform gas, and near 0 between closed shells. It was found from the smooth valence orbitals on a grid of 24×70×128 points, so it is only qualitative near a nucleus, and means nothing inside the cores. These are its values along the same lines.

| Share | N–N | Ta–N | As–As | Sb–As | As–Se | Sb–Se | Ta–Se | Ta–As |
| --- | --- | --- | --- | --- | --- | --- | --- | --- |
| 0.25 | 0.50 | 0.84 | 0.60 | 0.22 | 0.54 | 0.18 | 0.80 | 0.78 |
| 0.30 | 0.65 | 0.80 | 0.69 | 0.37 | 0.64 | 0.32 | 0.65 | 0.58 |
| 0.35 | 0.76 | 0.69 | 0.72 | 0.44 | 0.68 | 0.40 | 0.42 | 0.33 |
| 0.40 | 0.83 | 0.52 | 0.73 | 0.48 | 0.69 | 0.43 | 0.33 | 0.23 |
| 0.45 | 0.86 | 0.37 | 0.75 | 0.59 | 0.72 | 0.53 | 0.44 | 0.32 |
| 0.50 | 0.87 | 0.37 | 0.76 | 0.70 | 0.76 | 0.67 | 0.66 | 0.54 |
| 0.55 | 0.86 | 0.51 | 0.75 | 0.74 | 0.79 | 0.76 | 0.82 | 0.72 |
| 0.60 | 0.83 | 0.69 | 0.73 | 0.73 | 0.81 | 0.80 | 0.88 | 0.79 |
| 0.65 | 0.76 | 0.82 | 0.72 | 0.73 | 0.80 | 0.81 | 0.90 | 0.81 |
| 0.70 | 0.66 | 0.84 | 0.69 | 0.71 | 0.78 | 0.80 | 0.89 | 0.81 |
| 0.75 | 0.51 | 0.80 | 0.59 | 0.63 | 0.72 | 0.75 | 0.85 | 0.75 |

| Pair | Mean ELF where the density is least |
| --- | --- |
| N–N | 0.87 |
| Ta–N | 0.39 |
| As–As | 0.76 |
| Sb–As | 0.71 |
| As–Se | 0.54 |
| Sb–Se | 0.53 |
| Ta–Se | 0.42 |
| Ta–As | 0.43 |

Its maxima above 0.6 that lie over 0.45 Å from every nucleus mark bonding pairs, lone pairs, or the closed outer shell of an anion or a cation. One this close to a heavy atom can lie inside its core. In a void with almost no density the function is unreliable. Those over 0.5 Å beyond the nearest atom's covalent radius aren't listed. This is the highest beside each site.

| Nearest site | ELF | Fractional position | Distance (Å) | Next nearest | Its distance (Å) |
| --- | --- | --- | --- | --- | --- |
| N5 | 0.97 | 0.500 0.286 0.352 | 0.72 | N15 | 1.82 |
| N16 | 0.97 | 0.792 0.429 0.523 | 0.70 | N3 | 1.80 |
| N1 | 0.97 | 0.542 0.057 0.383 | 0.70 | N6 | 1.79 |
| N13 | 0.97 | 0.042 0.757 0.430 | 0.65 | N12 | 1.75 |
| N2 | 0.97 | 0.917 0.671 0.641 | 0.72 | N17 | 1.82 |
| N11 | 0.97 | 0.750 0.914 0.461 | 0.72 | N14 | 1.81 |
| N8 | 0.97 | 0.292 0.143 0.500 | 0.66 | N10 | 1.76 |
| N10 | 0.97 | 0.000 0.271 0.438 | 0.67 | N8 | 1.77 |
| N14 | 0.97 | 0.583 0.986 0.570 | 0.72 | N11 | 1.82 |
| N3 | 0.97 | 0.458 0.543 0.453 | 0.70 | N16 | 1.79 |
| N17 | 0.97 | 0.208 0.729 0.539 | 0.77 | N2 | 1.86 |
| N12 | 0.97 | 0.250 0.629 0.344 | 0.72 | N13 | 1.81 |
| N6 | 0.96 | 0.208 0.900 0.305 | 0.65 | N1 | 1.74 |
| N15 | 0.96 | 0.625 0.471 0.305 | 0.67 | N5 | 1.76 |
| Se6 | 0.94 | 0.875 0.243 0.969 | 0.85 | As3 | 2.75 |
| Se7 | 0.94 | 0.542 0.786 0.711 | 0.91 | N2 | 2.74 |
| Se2 | 0.94 | 0.917 0.157 0.258 | 0.90 | Sb1 | 2.91 |
| Se4 | 0.94 | 0.083 0.943 0.648 | 0.89 | N14 | 2.85 |
| Se1 | 0.94 | 0.333 0.443 0.609 | 0.85 | N16 | 2.75 |
| Se5 | 0.92 | 0.125 0.800 0.930 | 0.88 | Sb2 | 2.85 |
| Se8 | 0.92 | 0.708 0.814 0.117 | 0.92 | Sb2 | 2.92 |
| As1 | 0.90 | 0.167 0.171 0.602 | 1.28 | N8 | 2.54 |
| Se3 | 0.90 | 0.500 0.571 0.898 | 0.95 | Ta2 | 1.87 |
| As5 | 0.88 | 0.500 0.343 0.188 | 1.29 | N15 | 2.77 |
| Ta4 | 0.87 | 0.333 0.300 0.820 | 0.46 | N4 | 1.85 |
| N4 | 0.87 | 0.833 0.343 0.781 | 0.61 | Ta3 | 1.44 |
| As3 | 0.87 | 0.917 0.343 0.047 | 0.91 | Se6 | 2.67 |
| N18 | 0.87 | 0.292 0.171 0.828 | 0.62 | Ta4 | 1.49 |
| Ta3 | 0.87 | 0.875 0.443 0.766 | 0.49 | N9 | 1.82 |
| Sb1 | 0.86 | 0.292 0.914 0.203 | 1.49 | N6 | 2.61 |
| Ta2 | 0.86 | 0.500 0.614 0.797 | 0.53 | N7 | 1.78 |
| N7 | 0.86 | 0.833 0.629 0.781 | 0.62 | Ta2 | 1.50 |
| N9 | 0.86 | 0.375 0.414 0.812 | 0.66 | Ta4 | 1.52 |
| Ta5 | 0.85 | 0.833 0.157 0.758 | 0.46 | N4 | 1.80 |
| Ta1 | 0.85 | 0.167 0.971 0.789 | 0.46 | N18 | 1.84 |
| As2 | 0.85 | 0.375 0.200 0.047 | 1.21 | As3 | 3.01 |
| As4 | 0.82 | 0.917 0.000 0.875 | 0.92 | Ta1 | 1.82 |
| Sb4 | 0.82 | 0.667 0.700 0.273 | 1.49 | N12 | 2.82 |
| Sb2 | 0.77 | 0.625 0.829 0.008 | 1.35 | Se8 | 2.55 |
| Sb3 | 0.71 | 0.125 0.729 0.000 | 1.38 | Se5 | 2.53 |

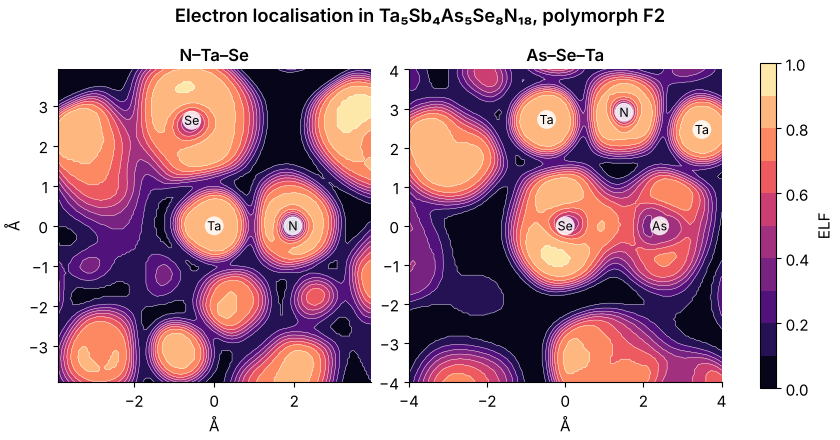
The electron localisation function of the valence electrons in planes through N–Ta–Se and As–Se–Ta. Atoms within 0.35 Å of a plane are labelled, and values inside their cores mean nothing. Any specks or ragged edges where the density is low are numerical noise.

VASP averages an electron's electrostatic energy in the smooth density over a small sphere round each nucleus. Between atoms of one element, a lower energy tends to bind the core electrons more tightly. It isn't a core level, which also feels exchange and correlation, and the true shape of the atom's own shells inside its sphere. So calculated core levels can split by more or less. These are VASP's values in eV, with the atoms in order of atomic number.

```
 average (electrostatic) potential at core
       1-126.3934       2-125.9806       3-126.1566       4-123.7750       5-126.5044
       6-126.4038       7-123.3842       8-125.9702       9-123.4072      10-125.9695
      11-125.9148      12-126.3316      13-126.3150      14-125.9213      15-126.5219
      16-126.1647      17-125.9542      18-123.7932      19 -38.3710      20 -38.6433
      21 -39.1095      22 -39.0718      23 -39.0999      24 -59.2831      25 -59.8680
      26 -59.8241      27 -59.4883      28 -59.3409      29 -59.8351      30 -59.3348
      31 -60.3116      32 -90.0454      33 -89.5280      34 -90.2422      35 -89.8949
      36 -97.9601      37 -98.7492      38 -98.5571      39 -98.8493      40 -98.3048
```

| Site | Energy at the core (eV) | Below the element's mean (eV) | Madelung potential of the Bader charges (V) | Of the nominal charges (V) |
| --- | --- | --- | --- | --- |
| Ta1 | -97.960 | -0.52 | -10.08 | +90.36 |
| Ta2 | -98.749 | +0.27 | -18.67 | +54.86 |
| Ta3 | -98.557 | +0.07 | -20.57 | -17.67 |
| Ta4 | -98.849 | +0.37 | -20.48 | +99.77 |
| Ta5 | -98.305 | -0.18 | -12.54 | +28.06 |
| Sb1 | -90.045 | +0.12 | -5.44 | +75.67 |
| Sb2 | -89.528 | -0.40 | -2.53 | +223.73 |
| Sb3 | -90.242 | +0.31 | -4.75 | +188.14 |
| Sb4 | -89.895 | -0.03 | -2.60 | +26.22 |
| As1 | -38.371 | -0.49 | +4.04 | -79.87 |
| As2 | -38.643 | -0.22 | +2.59 | +214.36 |
| As3 | -39.109 | +0.25 | -0.25 | +201.38 |
| As4 | -39.072 | +0.21 | +4.85 | +189.78 |
| As5 | -39.100 | +0.24 | -0.43 | +131.50 |
| Se1 | -59.283 | -0.38 | +5.91 | -77.90 |
| Se2 | -59.868 | +0.21 | +2.76 | +49.67 |
| Se3 | -59.824 | +0.16 | +9.42 | +210.49 |
| Se4 | -59.488 | -0.17 | +7.68 | -17.16 |
| Se5 | -59.341 | -0.32 | +11.05 | +202.32 |
| Se6 | -59.835 | +0.17 | +5.47 | +239.41 |
| Se7 | -59.335 | -0.33 | +8.73 | +48.70 |
| Se8 | -60.312 | +0.65 | +7.04 | +199.03 |
| N1 | -126.393 | +0.79 | -1.92 | -201.45 |
| N2 | -125.981 | +0.38 | -3.46 | -181.92 |
| N3 | -126.157 | +0.55 | -3.11 | -274.60 |
| N4 | -123.775 | -1.83 | +24.71 | +153.47 |
| N5 | -126.504 | +0.90 | -3.26 | -179.79 |
| N6 | -126.404 | +0.80 | -0.82 | -155.67 |
| N7 | -123.384 | -2.22 | +20.85 | +92.18 |
| N8 | -125.970 | +0.37 | – | -251.84 |
| N9 | -123.407 | -2.20 | +23.06 | +122.40 |
| N10 | -125.969 | +0.37 | -2.88 | -259.64 |
| N11 | -125.915 | +0.31 | -2.35 | -261.96 |
| N12 | -126.332 | +0.73 | -1.09 | -211.71 |
| N13 | -126.315 | +0.71 | -2.09 | -249.19 |
| N14 | -125.921 | +0.32 | -2.99 | -231.25 |
| N15 | -126.522 | +0.92 | -1.86 | -140.54 |
| N16 | -126.165 | +0.56 | -3.41 | -263.23 |
| N17 | -125.954 | +0.35 | -3.24 | -229.61 |
| N18 | -123.793 | -1.81 | +23.50 | +179.42 |

The Madelung potentials are Ewald sums over point charges at the other nuclei. A higher one binds electrons more tightly, but it leaves out the atom's own charge and the shapes of its neighbours, so it need not follow small shifts. Their energy, E = ½ Σ qV, is -4.69 eV per atom with the Bader charges and 163.21 with the nominal ones.

## Powder patterns and thermal motion of polymorph F2

DFT here is VASP in r²SCAN+rVV10.

The phonons here are calculated in the learned interatomic potential that was used for the structure search.

A powder pattern is how a laboratory would recognise the phase. The lines' places follow from the cell by Bragg's law, λ = 2d sin θ, and their strengths from the structure factor F = Σ f·exp(−2π² g·U·g)·exp(2πi g·r), summed over the atoms. Here g is the reciprocal vector of length 1/d, r an atom's place, U its tensor of mean square displacements, and f its scattering strength. For X-rays f starts at the atomic number and falls with sin θ/λ, and for neutrons it's a fixed length, which doesn't grow with the atomic number. Both come from standard tables for neutral, natural atoms. The wavelength is set to λ = 1.5406 Å (copper Kα₁) throughout.

Polymorph F2's values are those of ordering F2-1 (P1, 40 atoms) alone. It stands for 100% of the weight at 300 K, which is its own and that of any other orderings that weren't calculated and are assigned to it. It is periodic, so disorder among the sites isn't included.

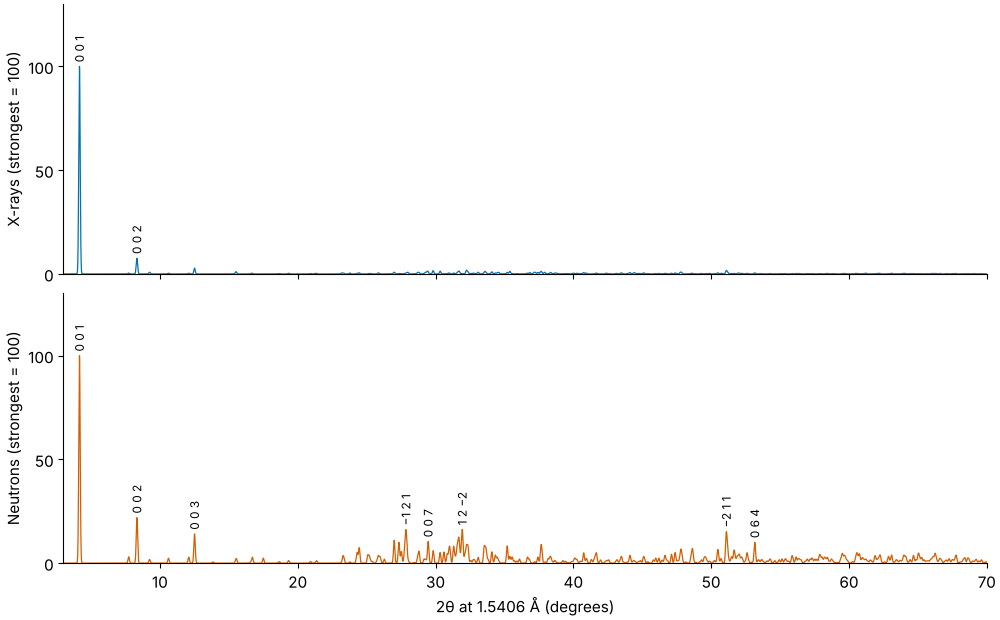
The calculated powder pattern of F2, for X-rays (top) and neutrons (bottom). Lines are given a full width of 0.12°, and some strong peaks are labelled, in the conventional cell of F2, by the reflection that adds the most at their top.

### Polymorph F2

DFT's static cell, in P1, has a = 3.574, b = 11.651 and c = 21.420 Å, with α = 96.8°, β = 93.4° and γ = 98.8°. No thermal expansion could be calculated for it, so that cell is used, and a warm sample's lines would shift.

Its harmonic phonons in the learned potential aren't all real as interpolated, so no thermal factors are applied, and the lines at high angles are too strong.

#### The strongest X-ray line, worked through

For 0 0 1, d = 21.2035 Å, so 2θ = 4.16° and sin θ/λ = 0.0236 per Å. Each element's sum is over its atoms in the calculated cell of 40, and holds their phases.

| Element | f (electrons) | Sum, real part | Imaginary part |
| --- | --- | --- | --- |
| N | 6.94 | −10.061 | 0.119 |
| As | 32.82 | 2.698 | 0.144 |
| Se | 33.83 | 2.570 | −2.641 |
| Sb | 50.75 | 2.731 | 2.025 |
| Ta | 72.68 | 1.253 | −4.676 |

Adding f times each sum gives |F| = 464.0 electrons. The line's strength is |F|² times the number of equivalent reflections, 2, times the Lorentz and polarisation factor (1 + cos²2θ)/(sin²θ·cos θ) = 1512.4. Neutrons have the same form without the factor 1 + cos²2θ.

#### Lines

From 2θ = 3.1° to 70°, 209 distinct reflections reach 1% of the strongest for X-rays or for neutrons. These are the 150 strongest. Reflections that overlap are listed apart.

| h k l | d (Å) | 2θ (°) | Equivalents | X-ray F (electrons) | X-ray strength (strongest = 100) | Neutron F (fm) | Neutron strength (strongest = 100) |
| --- | --- | --- | --- | --- | --- | --- | --- |
| 0 0 1 | 21.2035 | 4.16 | 2 | 464.0 | 100.0 | 51.3 | 100.0 |
| 0 1 0 | 11.4185 | 7.74 | 2 | 57.0 | 0.4 | 16.7 | 3.1 |
| 0 0 2 | 10.6017 | 8.33 | 2 | 247.4 | 7.1 | 47.7 | 21.6 |
| 0 1 1 | 9.5528 | 9.25 | 2 | 94.0 | 0.8 | 15.2 | 1.8 |
| 0 1 −2 | 8.3223 | 10.62 | 2 | 69.4 | 0.3 | 20.1 | 2.4 |
| 0 1 2 | 7.3137 | 12.09 | 2 | 79.8 | 0.3 | 25.3 | 2.9 |
| 0 0 3 | 7.0678 | 12.51 | 2 | 234.1 | 2.8 | 57.6 | 14.1 |
| 0 1 3 | 5.6906 | 15.56 | 2 | 36.0 | 0.0 | 22.4 | 1.4 |
| 0 0 4 | 5.3009 | 16.71 | 2 | 68.5 | 0.1 | 34.3 | 2.8 |
| 0 1 −4 | 5.0636 | 17.50 | 2 | 44.7 | 0.1 | 33.3 | 2.4 |
| 0 1 5 | 3.8181 | 23.28 | 2 | 136.4 | 0.3 | 47.9 | 2.9 |
| 0 3 0 | 3.8062 | 23.35 | 2 | 137.4 | 0.3 | 37.2 | 1.7 |
| 0 3 1 | 3.6651 | 24.26 | 2 | 64.2 | 0.1 | 36.3 | 1.5 |
| 0 2 4 | 3.6568 | 24.32 | 2 | 151.0 | 0.3 | 60.0 | 4.2 |
| 0 2 −5 | 3.6359 | 24.46 | 2 | 212.0 | 0.6 | 80.5 | 7.4 |
| 0 3 −3 | 3.5474 | 25.08 | 2 | 67.0 | 0.1 | 57.9 | 3.7 |
| 0 0 6 | 3.5339 | 25.18 | 2 | 104.9 | 0.1 | 44.0 | 2.1 |
| 0 3 2 | 3.4440 | 25.85 | 2 | 221.2 | 0.6 | 57.4 | 3.4 |
| 1 0 1 | 3.4297 | 25.96 | 2 | 62.5 | 0.0 | 47.0 | 2.3 |
| −1 1 2 | 3.3882 | 26.28 | 2 | 52.8 | 0.0 | 44.0 | 1.9 |
| 0 3 −4 | 3.2997 | 27.00 | 2 | 276.5 | 0.8 | 107.8 | 11.0 |
| 0 1 6 | 3.2594 | 27.34 | 2 | 36.4 | 0.0 | 97.9 | 8.9 |
| 1 −2 0 | 3.2389 | 27.52 | 2 | 84.6 | 0.1 | 74.7 | 5.1 |
| 0 2 5 | 3.2120 | 27.75 | 2 | 22.7 | 0.0 | 68.1 | 4.2 |
| −1 1 3 | 3.2079 | 27.79 | 2 | 140.1 | 0.2 | 45.6 | 1.9 |
| 1 −2 1 | 3.2018 | 27.84 | 2 | 24.8 | 0.0 | 70.4 | 4.4 |
| −1 2 1 | 3.2016 | 27.84 | 2 | 85.5 | 0.1 | 84.5 | 6.4 |
| 0 2 −6 | 3.1947 | 27.91 | 2 | 184.9 | 0.3 | 89.4 | 7.1 |
| 1 −1 3 | 3.1081 | 28.70 | 2 | 267.7 | 0.7 | 55.0 | 2.6 |
| −1 2 2 | 3.0973 | 28.80 | 2 | 252.9 | 0.6 | 71.6 | 4.3 |
| 1 0 −4 | 3.0461 | 29.30 | 2 | 305.0 | 0.8 | 42.4 | 1.5 |
| 0 0 7 | 3.0291 | 29.46 | 2 | 152.4 | 0.2 | 105.4 | 8.9 |
| 1 1 2 | 2.9932 | 29.83 | 2 | 400.1 | 1.3 | 75.3 | 4.4 |
| −1 1 4 | 2.9923 | 29.84 | 2 | 181.0 | 0.3 | 45.4 | 1.6 |
| 1 −2 3 | 2.9447 | 30.33 | 2 | 91.1 | 0.1 | 64.2 | 3.1 |
| −1 2 3 | 2.9442 | 30.33 | 2 | 399.0 | 1.3 | 51.5 | 2.0 |
| 0 3 4 | 2.9187 | 30.61 | 2 | 111.4 | 0.1 | 84.8 | 5.4 |
| 1 1 −4 | 2.8965 | 30.85 | 2 | 142.0 | 0.2 | 77.1 | 4.4 |
| 1 −1 4 | 2.8850 | 30.97 | 2 | 250.8 | 0.5 | 79.9 | 4.7 |
| 0 4 −1 | 2.8786 | 31.04 | 2 | 81.9 | 0.1 | 89.0 | 5.8 |
| 0 4 0 | 2.8546 | 31.31 | 2 | 213.4 | 0.3 | 104.0 | 7.7 |
| 0 2 6 | 2.8453 | 31.42 | 2 | 50.3 | 0.0 | 51.7 | 1.9 |
| 0 1 7 | 2.8386 | 31.49 | 2 | 22.7 | 0.0 | 51.7 | 1.9 |
| 1 0 4 | 2.8313 | 31.57 | 2 | 249.7 | 0.5 | 83.8 | 4.9 |
| 0 2 −7 | 2.8311 | 31.58 | 2 | 177.4 | 0.2 | 50.6 | 1.8 |
| 1 2 −1 | 2.8245 | 31.65 | 2 | 205.1 | 0.3 | 81.4 | 4.6 |
| 1 0 −5 | 2.8209 | 31.69 | 2 | 211.2 | 0.3 | 77.2 | 4.2 |
| 1 1 3 | 2.8180 | 31.73 | 2 | 312.4 | 0.7 | 80.5 | 4.5 |
| 1 −3 1 | 2.8081 | 31.84 | 2 | 106.3 | 0.1 | 64.6 | 2.9 |
| 1 2 0 | 2.8020 | 31.91 | 2 | 65.2 | 0.0 | 108.6 | 8.1 |
| 1 2 −2 | 2.7976 | 31.96 | 2 | 144.2 | 0.2 | 119.0 | 9.7 |
| −1 3 1 | 2.7847 | 32.12 | 2 | 88.7 | 0.1 | 56.2 | 2.2 |
| 0 4 1 | 2.7821 | 32.15 | 2 | 53.5 | 0.0 | 52.4 | 1.9 |
| 0 3 −6 | 2.7741 | 32.24 | 2 | 468.4 | 1.6 | 101.5 | 7.0 |
| −1 1 5 | 2.7666 | 32.33 | 2 | 227.1 | 0.4 | 75.2 | 3.8 |
| −1 2 4 | 2.7635 | 32.37 | 2 | 229.3 | 0.4 | 71.4 | 3.4 |
| 1 2 1 | 2.7334 | 32.74 | 2 | 243.5 | 0.4 | 48.3 | 1.5 |
| −1 3 2 | 2.7046 | 33.09 | 2 | 346.7 | 0.8 | 66.3 | 2.8 |
| 0 4 2 | 2.6714 | 33.52 | 2 | 230.5 | 0.3 | 93.6 | 5.5 |
| 0 3 5 | 2.6669 | 33.58 | 2 | 359.0 | 0.8 | 77.6 | 3.8 |
| 1 −1 5 | 2.6610 | 33.65 | 2 | 236.6 | 0.4 | 73.2 | 3.3 |
| 0 4 −4 | 2.6605 | 33.66 | 2 | 181.0 | 0.2 | 54.2 | 1.8 |
| 1 −3 3 | 2.6494 | 33.81 | 2 | 117.8 | 0.1 | 52.7 | 1.7 |
| 1 2 2 | 2.6282 | 34.09 | 2 | 400.1 | 1.0 | 91.2 | 5.1 |
| 1 0 5 | 2.6092 | 34.34 | 2 | 274.5 | 0.5 | 79.9 | 3.8 |
| 1 0 −6 | 2.5993 | 34.48 | 2 | 273.0 | 0.5 | 66.3 | 2.6 |
| −1 1 6 | 2.5478 | 35.20 | 2 | 358.4 | 0.8 | 119.3 | 8.2 |
| 0 3 −7 | 2.5346 | 35.39 | 2 | 351.5 | 0.7 | 62.6 | 2.2 |
| 0 4 −5 | 2.5235 | 35.55 | 2 | 141.3 | 0.1 | 51.1 | 1.5 |
| 1 2 −5 | 2.4866 | 36.09 | 2 | 57.1 | 0.0 | 60.0 | 2.0 |
| 1 −1 6 | 2.4489 | 36.67 | 2 | 263.2 | 0.4 | 73.4 | 2.9 |
| 1 1 5 | 2.4406 | 36.80 | 2 | 96.4 | 0.0 | 57.3 | 1.7 |
| 1 0 6 | 2.4010 | 37.43 | 2 | 367.9 | 0.7 | 74.9 | 2.9 |
| 0 4 4 | 2.3882 | 37.63 | 2 | 347.8 | 0.6 | 77.5 | 3.1 |
| −1 4 1 | 2.3857 | 37.67 | 2 | 64.2 | 0.0 | 53.5 | 1.5 |
| 1 −3 5 | 2.3842 | 37.70 | 2 | 137.6 | 0.1 | 94.3 | 4.5 |
| 0 0 9 | 2.3559 | 38.17 | 2 | 23.9 | 0.0 | 59.3 | 1.7 |
| 1 3 1 | 2.3488 | 38.29 | 2 | 222.5 | 0.2 | 64.9 | 2.1 |
| 1 2 −6 | 2.3444 | 38.36 | 2 | 136.3 | 0.1 | 63.5 | 2.0 |
| −1 4 3 | 2.2487 | 40.07 | 2 | 111.1 | 0.1 | 58.5 | 1.6 |
| 1 −4 4 | 2.2451 | 40.13 | 2 | 152.7 | 0.1 | 56.5 | 1.4 |
| 1 2 5 | 2.2128 | 40.74 | 2 | 156.1 | 0.1 | 62.3 | 1.7 |
| 1 −2 7 | 2.2126 | 40.75 | 2 | 300.4 | 0.4 | 68.9 | 2.1 |
| 1 0 −8 | 2.2030 | 40.93 | 2 | 299.4 | 0.4 | 60.2 | 1.6 |
| 1 3 3 | 2.1838 | 41.31 | 2 | 61.5 | 0.0 | 64.2 | 1.8 |
| −1 3 6 | 2.1710 | 41.56 | 2 | 147.1 | 0.1 | 80.2 | 2.7 |
| 1 1 −8 | 2.1657 | 41.67 | 2 | 329.1 | 0.4 | 104.9 | 4.7 |
| 1 −4 5 | 2.1503 | 41.98 | 2 | 119.5 | 0.1 | 59.3 | 1.5 |
| 1 3 −6 | 2.1228 | 42.55 | 2 | 69.8 | 0.0 | 60.0 | 1.5 |
| 1 −2 8 | 2.0514 | 44.11 | 2 | 288.0 | 0.3 | 71.2 | 1.9 |
| −1 5 2 | 2.0095 | 45.08 | 2 | 306.3 | 0.3 | 74.4 | 2.0 |
| 0 5 4 | 2.0056 | 45.17 | 2 | 208.2 | 0.1 | 63.5 | 1.5 |
| 1 −5 4 | 1.9797 | 45.80 | 2 | 130.6 | 0.1 | 65.2 | 1.5 |
| 1 4 2 | 1.9723 | 45.98 | 2 | 259.6 | 0.2 | 82.6 | 2.4 |
| 1 −3 8 | 1.9632 | 46.20 | 2 | 215.0 | 0.1 | 76.8 | 2.1 |
| −1 5 3 | 1.9538 | 46.44 | 2 | 193.7 | 0.1 | 62.9 | 1.4 |
| −1 4 6 | 1.9454 | 46.65 | 2 | 166.1 | 0.1 | 77.7 | 2.1 |
| 1 2 −9 | 1.9271 | 47.12 | 2 | 194.3 | 0.1 | 109.9 | 4.1 |
| 1 −5 5 | 1.9175 | 47.37 | 2 | 224.7 | 0.2 | 77.8 | 2.1 |
| 0 6 −2 | 1.9166 | 47.40 | 2 | 265.3 | 0.2 | 84.3 | 2.4 |
| 0 6 0 | 1.9031 | 47.75 | 2 | 349.8 | 0.4 | 66.5 | 1.5 |
| 0 2 −11 | 1.9021 | 47.78 | 2 | 260.1 | 0.2 | 68.4 | 1.6 |
| −1 3 8 | 1.9014 | 47.80 | 2 | 188.7 | 0.1 | 66.1 | 1.5 |
| 0 6 −3 | 1.9001 | 47.83 | 2 | 323.6 | 0.3 | 77.8 | 2.0 |
| 1 4 −6 | 1.8992 | 47.86 | 2 | 277.3 | 0.2 | 75.4 | 1.9 |
| 0 6 1 | 1.8741 | 48.54 | 2 | 322.7 | 0.3 | 93.4 | 2.8 |
| 1 3 6 | 1.8709 | 48.63 | 2 | 219.6 | 0.1 | 117.9 | 4.5 |
| 0 6 −4 | 1.8694 | 48.67 | 2 | 221.1 | 0.1 | 89.6 | 2.6 |
| 1 −5 6 | 1.8467 | 49.31 | 2 | 301.8 | 0.3 | 71.0 | 1.6 |
| −1 4 7 | 1.8403 | 49.49 | 2 | 167.7 | 0.1 | 87.4 | 2.4 |
| 1 3 −9 | 1.8076 | 50.45 | 2 | 242.5 | 0.2 | 72.5 | 1.6 |
| 1 5 −2 | 1.8063 | 50.48 | 2 | 304.1 | 0.2 | 96.7 | 2.9 |
| 1 −6 1 | 1.8058 | 50.50 | 2 | 253.2 | 0.2 | 85.5 | 2.2 |
| 1 −6 2 | 1.7987 | 50.71 | 2 | 319.3 | 0.3 | 83.1 | 2.1 |
| −2 1 1 | 1.7864 | 51.09 | 2 | 722.6 | 1.3 | 204.8 | 12.5 |
| 2 −1 0 | 1.7837 | 51.17 | 2 | 554.4 | 0.8 | 152.0 | 6.9 |
| 0 6 −6 | 1.7737 | 51.48 | 2 | 162.5 | 0.1 | 88.4 | 2.3 |
| 2 −1 1 | 1.7685 | 51.64 | 2 | 181.7 | 0.1 | 107.1 | 3.4 |
| 1 3 7 | 1.7680 | 51.66 | 2 | 86.5 | 0.0 | 71.0 | 1.5 |
| 2 0 −1 | 1.7660 | 51.72 | 2 | 76.6 | 0.0 | 84.0 | 2.1 |
| 1 0 10 | 1.7560 | 52.04 | 2 | 225.3 | 0.1 | 98.4 | 2.8 |
| −1 6 2 | 1.7511 | 52.20 | 2 | 160.2 | 0.1 | 78.0 | 1.8 |
| −1 4 8 | 1.7387 | 52.59 | 2 | 143.5 | 0.0 | 69.7 | 1.4 |
| 1 5 −5 | 1.7385 | 52.60 | 2 | 291.4 | 0.2 | 105.1 | 3.1 |
| 0 6 4 | 1.7220 | 53.15 | 2 | 344.2 | 0.3 | 118.4 | 3.9 |
| 1 −3 10 | 1.7216 | 53.16 | 2 | 207.0 | 0.1 | 93.7 | 2.5 |
| −1 1 11 | 1.7205 | 53.20 | 2 | 243.7 | 0.1 | 111.5 | 3.5 |
| 0 7 −2 | 1.6444 | 55.87 | 2 | 223.6 | 0.1 | 97.1 | 2.4 |
| 0 3 11 | 1.6367 | 56.15 | 2 | 204.6 | 0.1 | 85.3 | 1.9 |
| 2 −4 2 | 1.6009 | 57.52 | 2 | 88.2 | 0.0 | 76.9 | 1.5 |
| 2 1 −6 | 1.5919 | 57.88 | 2 | 154.6 | 0.0 | 77.8 | 1.5 |
| 1 5 −8 | 1.5906 | 57.93 | 2 | 189.1 | 0.1 | 85.2 | 1.8 |
| 1 2 −12 | 1.5878 | 58.04 | 2 | 158.2 | 0.0 | 91.8 | 2.1 |
| −1 4 10 | 1.5521 | 59.51 | 2 | 191.5 | 0.1 | 89.2 | 1.9 |
| 2 1 −7 | 1.5463 | 59.75 | 2 | 135.1 | 0.0 | 88.5 | 1.8 |
| 1 4 8 | 1.5271 | 60.59 | 2 | 223.5 | 0.1 | 101.2 | 2.3 |
| −2 1 8 | 1.5228 | 60.78 | 2 | 110.4 | 0.0 | 109.5 | 2.7 |
| 1 −6 9 | 1.4899 | 62.27 | 2 | 97.2 | 0.0 | 92.1 | 1.9 |
| 2 −4 6 | 1.4723 | 63.09 | 2 | 320.0 | 0.2 | 80.7 | 1.4 |
| −2 4 6 | 1.4721 | 63.10 | 2 | 330.8 | 0.2 | 82.8 | 1.5 |
| 1 4 9 | 1.4540 | 63.98 | 2 | 179.3 | 0.0 | 95.1 | 1.9 |
| 2 3 −6 | 1.4506 | 64.15 | 2 | 72.0 | 0.0 | 87.4 | 1.6 |
| 2 3 3 | 1.4402 | 64.67 | 2 | 272.6 | 0.1 | 92.8 | 1.8 |
| −1 5 10 | 1.4333 | 65.02 | 2 | 182.2 | 0.0 | 119.0 | 2.9 |
| 1 −3 13 | 1.4320 | 65.08 | 2 | 196.3 | 0.1 | 93.1 | 1.8 |
| 2 −4 7 | 1.4283 | 65.27 | 2 | 239.1 | 0.1 | 101.7 | 2.1 |
| 2 4 −1 | 1.4097 | 66.24 | 2 | 169.3 | 0.0 | 103.7 | 2.2 |
| 0 1 15 | 1.3813 | 67.79 | 2 | 136.3 | 0.0 | 103.5 | 2.1 |
| 1 −7 9 | 1.3702 | 68.41 | 2 | 212.9 | 0.1 | 89.4 | 1.5 |
| 1 3 −14 | 1.3668 | 68.61 | 2 | 230.3 | 0.1 | 86.7 | 1.4 |

### Limits

Texture, absorption, anomalous scattering and diffuse scattering are left out. No thermal factors or expansion could be calculated for F2, since too many of its interpolated phonons in the learned potential are imaginary. Each ordering is periodic, so lines that come only from its order would be weaker, broader or absent in a disordered sample.

## Optical properties of Ta5Sb4As5Se8N18 in polymorph F2

Values are for ordering F2-1 (P1) alone. It stands for 100% of this polymorph's weight at 300 K, which includes any orderings that have no DFT of their own.

#### Set-up

The cell has 40 atoms, and these vectors in Å, which fix the axes x, y and z and all fractional coordinates: a₁ = (3.5738, 0.0008, 0.0007); a₂ = (-1.7801, 11.5141, -0.0061); a₃ = (-1.2829, -2.7443, 21.2046). The ground state is that of r²SCAN+rVV10 in VASP, at 600 eV on a 9×3×2 mesh, with 338 valence electrons.

```
       N       E                     dE             d eps       ncg     rms          rms(c)
DAV:   1    -0.716173983971E+03   -0.71617E+03   -0.13708E+01 21024   0.221E+01    0.721E+01
DAV:   2    -0.715601952537E+03    0.57203E+00   -0.22089E+00 21776   0.113E+01    0.502E+01
DAV:   3    -0.716451635507E+03   -0.84968E+00   -0.20981E+00 21144   0.124E+01    0.912E+00
DAV:   4    -0.715530539368E+03    0.92110E+00   -0.93287E-01 21568   0.124E+01    0.105E+00
DAV:   5    -0.715589849847E+03   -0.59310E-01   -0.37886E-01 22728   0.256E+00    0.159E+00
DAV:   6    -0.715590903424E+03   -0.10536E-02   -0.75529E-02 22896   0.116E+00    0.875E-01
DAV:   7    -0.715589989824E+03    0.91360E-03   -0.15986E-02 22352   0.736E-01    0.406E-01
DAV:   8    -0.715590457604E+03   -0.46778E-03   -0.83231E-03 21376   0.356E-01    0.881E-02
DAV:   9    -0.715590603325E+03   -0.14572E-03   -0.17712E-03 20984   0.252E-01    0.675E-02
DAV:  10    -0.715590661584E+03   -0.58258E-04   -0.62418E-04 16496   0.993E-02    0.253E-02
DAV:  11    -0.715590677313E+03   -0.15729E-04   -0.22652E-04 12856   0.815E-02    0.755E-03
DAV:  12    -0.715590685889E+03   -0.85758E-05   -0.88050E-05 10984   0.633E-02
   1 F= -.71559069E+03 E0= -.71558529E+03  d E =-.107841E-01
```

Its density was then held while many empty bands were found on other meshes. ε₂ is the sum of the squared dipoles of all the vertical transitions at each energy, broadened by Gaussians of 0.2 eV, and ε₁ follows from it by the Kramers–Kronig relation. This treats electrons and holes as independent, so it has no excitons, no local fields and no transitions that need a phonon. These are the optical run's main settings.

```
ENCUT = 600
NBANDS = 416
ISMEAR = 0
SIGMA = 0.2
METAGGA = R2SCAN
LUSE_VDW = True
BPARAM = 11.95
CPARAM = 0.0093
ICHARG = 11
LOPTICS = True
OMEGAMAX = 120
NEDOS = 12001
CSHIFT = 0.01
```

#### Convergence

Bands cross the Fermi level, so there is no gap, and the free electrons screen light with a plasma energy ωp, which their velocities at the Fermi level set. The run has no spin. Magnetic order or a larger cell, which it doesn't allow, could open a gap. A run is complete up to its top band's lowest level, measured from the Fermi level, and VASP rounds the number of bands up to suit its processors.

On the 6×2×2 mesh VASP gives this tensor of ωp², in eV²:

```
 plasma frequency squared (from intraband transitions)
       0.621      -0.013       0.000
      -0.013       0.022      -0.000
       0.000      -0.000       0.000
```

On the 7×2×2 mesh VASP gives this tensor of ωp², in eV²:

```
 plasma frequency squared (from intraband transitions)
       1.191       0.004       0.000
       0.004       0.024      -0.000
       0.000      -0.000       0.000
```

On the 7×3×2 mesh VASP gives this tensor of ωp², in eV²:

```
 plasma frequency squared (from intraband transitions)
       1.172      -0.000       0.000
      -0.000       0.049      -0.000
       0.000      -0.000       0.000
```

| Mesh | Distinct points | Bands | Complete to (eV) | ωp² along x (eV²) | Along y | Along z |
| --- | --- | --- | --- | --- | --- | --- |
| 6×2×2 | 16 | 416 | 21.69 | 0.62 | 0.02 | 0.00 |
| 7×2×2 | 16 | 416 | 21.71 | 1.19 | 0.02 | 0.00 |
| 7×3×2 | 22 | 416 | 21.76 | 1.17 | 0.05 | 0.00 |

A metal's sums are rough, so the meshes are averaged. The free electrons add −ωp² / (ω (ω + iγ)) to the tensor, with an assumed damping γ of 0.1 eV. VASP's mean ωp² is 0.342 eV², whose root is 0.58 eV. That is rough, and its filling is smeared by 0.2 eV. The calculation of the carriers, which interpolates the bands to a far denser mesh, gave principal plasma energies of under 0.01, 0.200 and 2.107 eV. Those are used from here on, along their own axes: under 0.01 eV along (0.00, 0.00, 1.00), 0.200 eV along (0.00, 1.00, 0.00) and 2.107 eV along (1.00, 0.00, 0.00).

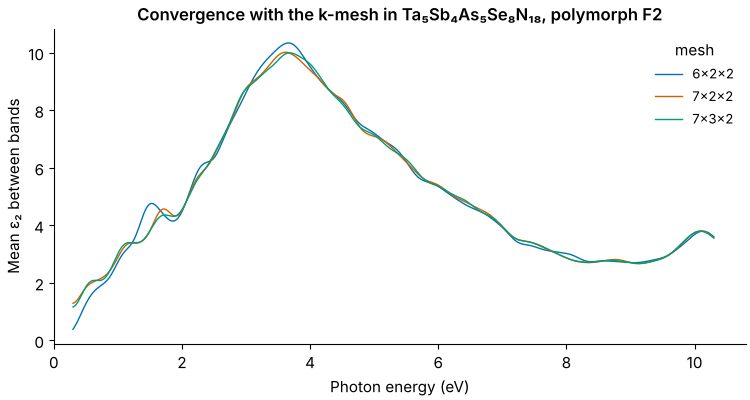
The mean ε₂ of transitions between bands on each k-mesh, as calculated, with no shift and no further smoothing.

#### The spectrum

 These are rows of VASP's imaginary part, every 0.1 eV and then every 0.5, on the 7×3×2 mesh, which has only the transitions between bands.

```
  frequency dependent IMAGINARY DIELECTRIC FUNCTION (independent particle, no local field effects) density-density
     E(ev)      X         Y         Z
    0.100000    2.407258    0.264985    0.166414
    0.200000    2.810272    0.500852    0.272143
    0.300000    2.206386    0.860204    0.424000
    0.400000    2.247707    1.369048    0.676910
    0.500000    3.009280    1.708609    0.866766
    0.600000    3.748305    1.625552    0.859749
    0.700000    4.139654    1.327017    0.782666
    0.800000    4.480281    1.213814    0.840520
    0.900000    5.204421    1.377943    1.029325
    1.000000    6.277176    1.581954    1.200280
    1.100000    6.955987    1.715833    1.349877
    1.200000    6.632020    1.980916    1.588522
    1.300000    5.741779    2.514758    1.898628
    1.400000    5.213103    3.152605    2.149978
    1.500000    5.393639    3.750649    2.275680
    1.600000    5.820273    4.320200    2.343236
    1.700000    5.893704    4.712864    2.451930
    1.800000    5.577374    4.809927    2.621334
    1.900000    5.208717    4.933974    2.841638
    2.000000    5.018060    5.453550    3.161478
    2.100000    5.083419    6.172084    3.671091
    2.200000    5.305071    6.571574    4.408450
    2.300000    5.457897    6.499442    5.353885
    2.400000    5.564718    6.225688    6.468170
    2.500000    5.861080    6.037234    7.536307
    2.600000    6.384037    6.097314    8.224343
    2.700000    6.969334    6.480104    8.580146
    2.800000    7.516467    7.079194    9.016298
    2.900000    8.027752    7.636421    9.542382
    3.000000    8.499031    8.018917    9.719086
    3.100000    8.873379    8.414431    9.511527
    3.200000    9.009771    9.077373    9.307811
    3.300000    8.798942    9.908016    9.304733
    3.400000    8.521629   10.592968    9.448730
    3.500000    8.702501   10.974349    9.549039
    3.600000    9.443580   11.002333    9.380694
    3.700000   10.330375   10.687218    8.967982
    3.800000   10.893439   10.236541    8.608733
    3.900000   10.930544    9.918202    8.498030
    4.000000   10.461239    9.798106    8.565070
    4.100000    9.614471    9.730515    8.680447
    4.200000    8.685529    9.575278    8.766755
    4.300000    8.029048    9.363001    8.700265
    4.400000    7.757785    9.196088    8.397151
    4.500000    7.657068    9.091603    7.915820
    4.600000    7.465103    8.966939    7.358221
    4.700000    7.192625    8.755402    6.873114
    4.800000    7.006996    8.507582    6.609438
    4.900000    6.896585    8.304637    6.565996
    5.000000    6.729126    8.104850    6.591410
    5.100000    6.502919    7.806391    6.566782
    5.200000    6.306475    7.419297    6.542292
    5.300000    6.174361    7.013244    6.592153
    5.400000    6.076997    6.626613    6.665903
    5.500000    5.941552    6.291688    6.648440
    5.600000    5.707485    6.018511    6.455563
    5.700000    5.420181    5.823678    6.113736
    5.800000    5.165292    5.754070    5.785024
    5.900000    4.951096    5.784084    5.606267
    6.000000    4.746635    5.804077    5.525339
    6.100000    4.570130    5.732920    5.417184
    6.200000    4.463604    5.583511    5.272414
    6.300000    4.423908    5.424189    5.145695
    6.400000    4.388006    5.273679    5.019672
    6.500000    4.281659    5.096120    4.850712
    6.600000    4.133226    4.888409    4.687805
    6.700000    4.060853    4.667955    4.586986
    6.800000    4.090749    4.406863    4.487449
    6.900000    4.117118    4.074935    4.333905
    7.000000    4.042125    3.728114    4.126725
    7.100000    3.863935    3.484167    3.852886
    7.200000    3.697020    3.399786    3.567685
    7.300000    3.651053    3.406089    3.360947
    7.400000    3.665495    3.407254    3.229508
    7.500000    3.623767    3.386583    3.123178
    7.600000    3.517367    3.352209    3.011134
    7.700000    3.382022    3.293749    2.891222
    7.800000    3.214776    3.221270    2.795307
    7.900000    2.997447    3.151843    2.752055
    8.000000    2.762112    3.089345    2.748918
    8.100000    2.595091    3.044848    2.737642
    8.200000    2.531994    3.024372    2.681427
    8.300000    2.518886    3.024521    2.610485
    8.400000    2.504569    3.059336    2.590930
    8.500000    2.484364    3.114222    2.643785
    8.600000    2.464344    3.124430    2.736589
    8.700000    2.455322    3.065454    2.821625
    8.800000    2.464304    2.982065    2.858554
    8.900000    2.467294    2.912112    2.840802
    9.000000    2.447169    2.851655    2.808011
    9.100000    2.426223    2.790556    2.817111
    9.200000    2.420634    2.739437    2.901560
    9.300000    2.418067    2.723610    3.041122
    9.400000    2.419740    2.753299    3.178709
    9.500000    2.459164    2.818359    3.295760
    9.600000    2.564040    2.928853    3.439673
    9.700000    2.722942    3.118118    3.636138
    9.800000    2.891898    3.399970    3.842437
    9.900000    3.010303    3.734371    4.028857
   10.000000    3.021281    4.014335    4.206124
   10.100000    2.925341    4.119578    4.342767
   10.200000    2.791898    4.025386    4.354741
   10.300000    2.676314    3.795895    4.213525
   10.500000    2.471172    3.153327    3.801031
   11.000000    1.969428    1.903119    2.328875
   11.500000    1.603947    1.491243    1.654970
   12.000000    1.712508    1.467919    1.753012
   12.500000    2.105950    1.781213    1.858442
   13.000000    1.560685    1.397021    1.401667
   13.500000    1.094735    0.962536    1.009868
   14.000000    0.953855    0.873465    0.893319
   14.500000    0.910524    0.764144    0.829260
   15.000000    0.836705    0.683612    0.738697
   15.500000    0.780077    0.617370    0.665155
   16.000000    0.695351    0.614868    0.601928
   16.500000    0.678913    0.618001    0.577482
   17.000000    0.638277    0.589731    0.553882
   17.500000    0.595156    0.578296    0.527081
   18.000000    0.600266    0.566602    0.484293
   18.500000    0.548852    0.533573    0.463098
   19.000000    0.482399    0.480827    0.452149
   19.500000    0.433567    0.460550    0.429905
   20.000000    0.418138    0.420950    0.413649
   20.500000    0.382379    0.396573    0.383916
   21.000000    0.360284    0.368060    0.363590
   21.500000    0.345643    0.367519    0.347322
```

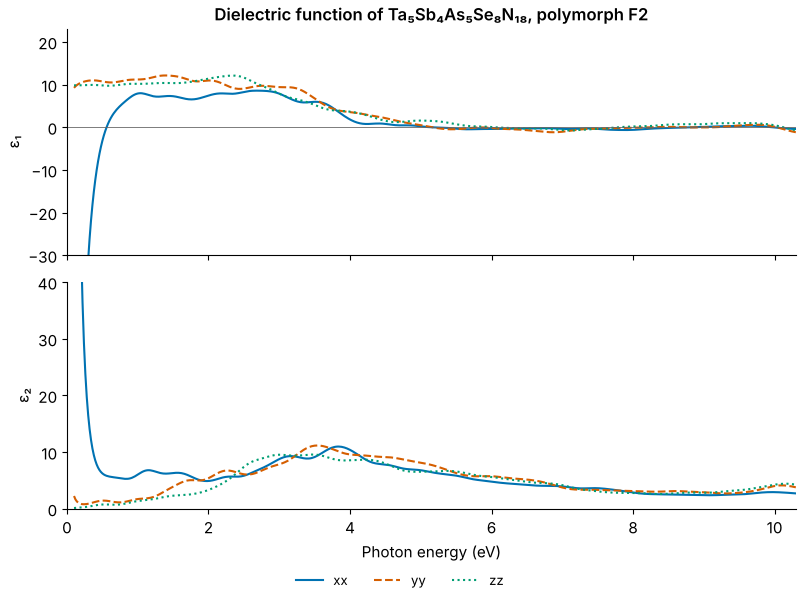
The real (top) and imaginary (bottom) diagonal parts of the dielectric tensor from independent transitions in r²SCAN+rVV10, with the free electrons' term. It is drawn from 0.1 eV, with the scales cut.

The table gives the tensor that results, in the axes above, each value as a mean over 0.02 eV. The complex index is n + ik = √ε, the absorption coefficient is α = 4πk/λ, and the reflectance face on is |(√ε − 1)/(√ε + 1)|². In the table n, k and α are those of the mean of the tensor's diagonal, and R is the mean over its three principal polarisations.

| Energy (eV) | ε₁ xx | ε₁ yy | ε₁ zz | ε₂ xx | ε₂ yy | ε₂ zz | n | k | α (1/µm) | R (%) |
| --- | --- | --- | --- | --- | --- | --- | --- | --- | --- | --- |
| 0.2 | -75.19 | 10.43 | 9.82 | 46.39 | 0.85 | 0.22 | 1.716 | 4.610 | 9.35 | 47.9 |
| 0.3 | -31.04 | 10.89 | 9.89 | 16.53 | 0.87 | 0.37 | 1.308 | 2.265 | 6.89 | 46.9 |
| 0.4 | -12.40 | 10.96 | 9.89 | 8.53 | 1.20 | 0.60 | 1.906 | 0.904 | 3.66 | 43.5 |
| 0.5 | -3.22 | 10.72 | 9.77 | 6.24 | 1.43 | 0.75 | 2.465 | 0.569 | 2.88 | 34.7 |
| 0.6 | 1.52 | 10.49 | 9.71 | 5.67 | 1.34 | 0.73 | 2.731 | 0.473 | 2.87 | 27.6 |
| 0.7 | 4.08 | 10.58 | 9.83 | 5.48 | 1.14 | 0.71 | 2.888 | 0.423 | 3.00 | 26.7 |
| 0.8 | 5.72 | 10.90 | 10.04 | 5.29 | 1.17 | 0.84 | 3.008 | 0.405 | 3.28 | 27.2 |
| 0.9 | 7.07 | 11.12 | 10.16 | 5.38 | 1.45 | 1.12 | 3.104 | 0.427 | 3.89 | 28.0 |
| 1.0 | 7.89 | 11.17 | 10.16 | 6.02 | 1.71 | 1.35 | 3.157 | 0.479 | 4.86 | 28.8 |
| 1.1 | 7.81 | 11.28 | 10.17 | 6.69 | 1.81 | 1.49 | 3.167 | 0.526 | 5.86 | 29.3 |
| 1.2 | 7.32 | 11.63 | 10.26 | 6.73 | 1.99 | 1.65 | 3.167 | 0.546 | 6.64 | 29.4 |
| 1.3 | 7.15 | 12.00 | 10.35 | 6.36 | 2.50 | 1.88 | 3.186 | 0.562 | 7.41 | 29.5 |
| 1.4 | 7.28 | 12.12 | 10.35 | 6.19 | 3.21 | 2.13 | 3.206 | 0.600 | 8.51 | 29.7 |
| 1.5 | 7.26 | 12.01 | 10.32 | 6.30 | 3.89 | 2.30 | 3.207 | 0.649 | 9.87 | 29.9 |
| 1.6 | 6.94 | 11.73 | 10.35 | 6.32 | 4.53 | 2.38 | 3.186 | 0.692 | 11.23 | 29.9 |
| 1.7 | 6.58 | 11.21 | 10.51 | 5.98 | 4.98 | 2.47 | 3.152 | 0.710 | 12.23 | 29.5 |
| 1.8 | 6.55 | 10.78 | 10.76 | 5.42 | 5.02 | 2.63 | 3.137 | 0.694 | 12.67 | 29.1 |
| 1.9 | 6.90 | 10.77 | 11.07 | 4.98 | 5.01 | 2.91 | 3.168 | 0.678 | 13.06 | 29.2 |
| 2.0 | 7.40 | 10.94 | 11.38 | 4.89 | 5.39 | 3.31 | 3.225 | 0.703 | 14.24 | 29.8 |
| 2.1 | 7.81 | 10.78 | 11.66 | 5.14 | 6.08 | 3.85 | 3.267 | 0.768 | 16.36 | 30.6 |
| 2.2 | 7.91 | 10.19 | 11.90 | 5.51 | 6.63 | 4.49 | 3.273 | 0.847 | 18.88 | 31.1 |
| 2.3 | 7.83 | 9.46 | 12.07 | 5.67 | 6.72 | 5.30 | 3.256 | 0.906 | 21.11 | 31.3 |
| 2.4 | 7.92 | 9.01 | 12.03 | 5.65 | 6.41 | 6.31 | 3.247 | 0.943 | 22.95 | 31.3 |
| 2.5 | 8.25 | 9.04 | 11.62 | 5.82 | 6.08 | 7.38 | 3.258 | 0.987 | 25.00 | 31.6 |
| 2.6 | 8.51 | 9.37 | 10.86 | 6.29 | 6.08 | 8.21 | 3.268 | 1.049 | 27.64 | 32.2 |
| 2.7 | 8.56 | 9.65 | 10.07 | 6.84 | 6.45 | 8.67 | 3.268 | 1.120 | 30.65 | 32.8 |
| 2.8 | 8.51 | 9.68 | 9.40 | 7.41 | 6.99 | 9.03 | 3.261 | 1.198 | 33.99 | 33.4 |
| 2.9 | 8.32 | 9.52 | 8.68 | 8.08 | 7.47 | 9.38 | 3.239 | 1.283 | 37.71 | 34.0 |
| 3.0 | 7.86 | 9.39 | 7.86 | 8.76 | 7.85 | 9.53 | 3.198 | 1.362 | 41.43 | 34.4 |
| 3.1 | 7.12 | 9.37 | 7.18 | 9.21 | 8.33 | 9.46 | 3.151 | 1.428 | 44.85 | 34.7 |
| 3.2 | 6.35 | 9.26 | 6.72 | 9.26 | 9.10 | 9.37 | 3.107 | 1.487 | 48.24 | 35.0 |
| 3.3 | 5.87 | 8.76 | 6.32 | 9.02 | 10.02 | 9.41 | 3.063 | 1.548 | 51.78 | 35.3 |
| 3.4 | 5.82 | 7.85 | 5.83 | 8.85 | 10.77 | 9.52 | 3.016 | 1.610 | 55.49 | 35.5 |
| 3.5 | 5.95 | 6.72 | 5.21 | 9.12 | 11.13 | 9.55 | 2.962 | 1.677 | 59.51 | 35.9 |
| 3.6 | 5.78 | 5.61 | 4.56 | 9.81 | 11.10 | 9.37 | 2.892 | 1.745 | 63.66 | 36.4 |
| 3.7 | 5.11 | 4.70 | 4.10 | 10.53 | 10.76 | 9.00 | 2.806 | 1.800 | 67.48 | 36.6 |
| 3.8 | 4.03 | 4.08 | 3.89 | 10.94 | 10.29 | 8.67 | 2.715 | 1.835 | 70.69 | 36.7 |
| 3.9 | 2.84 | 3.74 | 3.80 | 10.88 | 9.85 | 8.53 | 2.627 | 1.855 | 73.34 | 36.6 |
| 4.0 | 1.80 | 3.55 | 3.64 | 10.39 | 9.58 | 8.55 | 2.546 | 1.867 | 75.68 | 36.6 |
| 4.1 | 1.09 | 3.34 | 3.35 | 9.64 | 9.48 | 8.62 | 2.469 | 1.872 | 77.79 | 36.6 |
| 4.2 | 0.77 | 3.03 | 2.96 | 8.83 | 9.40 | 8.66 | 2.398 | 1.869 | 79.56 | 36.5 |
| 4.3 | 0.79 | 2.72 | 2.47 | 8.22 | 9.28 | 8.60 | 2.336 | 1.862 | 81.14 | 36.2 |
| 4.4 | 0.87 | 2.45 | 1.94 | 7.93 | 9.18 | 8.38 | 2.283 | 1.861 | 82.98 | 36.0 |
| 4.5 | 0.77 | 2.13 | 1.49 | 7.80 | 9.13 | 7.98 | 2.224 | 1.866 | 85.13 | 36.0 |
| 4.6 | 0.55 | 1.73 | 1.22 | 7.57 | 9.03 | 7.46 | 2.153 | 1.862 | 86.81 | 35.8 |
| 4.7 | 0.43 | 1.34 | 1.21 | 7.24 | 8.82 | 6.96 | 2.089 | 1.836 | 87.48 | 35.3 |
| 4.8 | 0.44 | 1.02 | 1.36 | 7.01 | 8.57 | 6.64 | 2.050 | 1.806 | 87.88 | 34.7 |
| 4.9 | 0.38 | 0.75 | 1.50 | 6.91 | 8.34 | 6.53 | 2.024 | 1.793 | 89.07 | 34.4 |
| 5.0 | 0.21 | 0.48 | 1.55 | 6.79 | 8.12 | 6.53 | 1.991 | 1.795 | 90.96 | 34.5 |
| 5.1 | 0.04 | 0.17 | 1.52 | 6.57 | 7.88 | 6.55 | 1.949 | 1.796 | 92.82 | 34.7 |
| 5.2 | -0.05 | -0.13 | 1.43 | 6.33 | 7.56 | 6.60 | 1.906 | 1.792 | 94.45 | 34.7 |
| 5.3 | -0.10 | -0.36 | 1.27 | 6.16 | 7.16 | 6.66 | 1.862 | 1.788 | 96.07 | 34.8 |
| 5.4 | -0.20 | -0.48 | 1.00 | 6.02 | 6.71 | 6.67 | 1.814 | 1.783 | 97.61 | 34.8 |
| 5.5 | -0.34 | -0.47 | 0.70 | 5.84 | 6.30 | 6.58 | 1.761 | 1.772 | 98.76 | 34.7 |
| 5.6 | -0.47 | -0.35 | 0.43 | 5.58 | 5.97 | 6.38 | 1.710 | 1.748 | 99.19 | 34.4 |
| 5.7 | -0.49 | -0.19 | 0.25 | 5.30 | 5.78 | 6.11 | 1.672 | 1.713 | 98.99 | 33.7 |
| 5.8 | -0.44 | -0.06 | 0.18 | 5.09 | 5.73 | 5.87 | 1.651 | 1.684 | 98.99 | 33.1 |
| 5.9 | -0.42 | -0.06 | 0.14 | 4.94 | 5.75 | 5.71 | 1.636 | 1.671 | 99.94 | 32.9 |
| 6.0 | -0.42 | -0.18 | 0.05 | 4.78 | 5.74 | 5.60 | 1.611 | 1.668 | 101.42 | 32.9 |
| 6.1 | -0.40 | -0.33 | -0.07 | 4.62 | 5.63 | 5.44 | 1.577 | 1.659 | 102.55 | 32.9 |
| 6.2 | -0.35 | -0.43 | -0.15 | 4.49 | 5.48 | 5.26 | 1.545 | 1.643 | 103.22 | 32.6 |
| 6.3 | -0.32 | -0.49 | -0.21 | 4.40 | 5.34 | 5.09 | 1.519 | 1.627 | 103.92 | 32.4 |
| 6.4 | -0.32 | -0.57 | -0.27 | 4.32 | 5.25 | 4.93 | 1.494 | 1.617 | 104.87 | 32.3 |
| 6.5 | -0.31 | -0.69 | -0.30 | 4.21 | 5.15 | 4.75 | 1.464 | 1.606 | 105.80 | 32.2 |
| 6.6 | -0.28 | -0.86 | -0.28 | 4.11 | 5.00 | 4.62 | 1.436 | 1.593 | 106.54 | 32.1 |
| 6.7 | -0.24 | -1.03 | -0.29 | 4.05 | 4.77 | 4.55 | 1.409 | 1.583 | 107.48 | 32.1 |
| 6.8 | -0.23 | -1.15 | -0.39 | 4.04 | 4.46 | 4.49 | 1.375 | 1.576 | 108.60 | 32.3 |
| 6.9 | -0.29 | -1.18 | -0.54 | 4.02 | 4.10 | 4.37 | 1.332 | 1.562 | 109.27 | 32.5 |
| 7.0 | -0.38 | -1.06 | -0.68 | 3.94 | 3.75 | 4.16 | 1.286 | 1.537 | 109.03 | 32.3 |
| 7.1 | -0.44 | -0.86 | -0.76 | 3.79 | 3.50 | 3.86 | 1.244 | 1.494 | 107.49 | 31.6 |
| 7.2 | -0.39 | -0.63 | -0.70 | 3.64 | 3.38 | 3.56 | 1.225 | 1.440 | 105.06 | 30.3 |
| 7.3 | -0.30 | -0.46 | -0.58 | 3.59 | 3.36 | 3.36 | 1.228 | 1.399 | 103.48 | 29.1 |
| 7.4 | -0.30 | -0.37 | -0.48 | 3.63 | 3.35 | 3.21 | 1.231 | 1.379 | 103.43 | 28.5 |
| 7.5 | -0.41 | -0.32 | -0.38 | 3.62 | 3.32 | 3.06 | 1.222 | 1.365 | 103.78 | 28.1 |
| 7.6 | -0.53 | -0.28 | -0.26 | 3.53 | 3.29 | 2.94 | 1.207 | 1.346 | 103.70 | 27.7 |
| 7.7 | -0.61 | -0.24 | -0.12 | 3.39 | 3.25 | 2.85 | 1.195 | 1.323 | 103.27 | 27.2 |
| 7.8 | -0.65 | -0.21 | 0.00 | 3.22 | 3.21 | 2.81 | 1.185 | 1.300 | 102.77 | 26.7 |
| 7.9 | -0.66 | -0.18 | 0.10 | 3.05 | 3.16 | 2.79 | 1.175 | 1.276 | 102.18 | 26.2 |
| 8.0 | -0.62 | -0.15 | 0.17 | 2.86 | 3.11 | 2.79 | 1.168 | 1.251 | 101.40 | 25.6 |
| 8.1 | -0.52 | -0.11 | 0.20 | 2.70 | 3.07 | 2.76 | 1.163 | 1.223 | 100.44 | 24.9 |
| 8.2 | -0.40 | -0.06 | 0.24 | 2.61 | 3.03 | 2.69 | 1.163 | 1.194 | 99.26 | 24.0 |
| 8.3 | -0.30 | 0.00 | 0.34 | 2.56 | 3.01 | 2.62 | 1.172 | 1.165 | 98.02 | 23.0 |
| 8.4 | -0.22 | 0.07 | 0.48 | 2.54 | 3.03 | 2.60 | 1.190 | 1.144 | 97.40 | 22.2 |
| 8.5 | -0.17 | 0.08 | 0.60 | 2.51 | 3.08 | 2.65 | 1.209 | 1.137 | 97.93 | 21.9 |
| 8.6 | -0.12 | 0.03 | 0.68 | 2.48 | 3.11 | 2.73 | 1.219 | 1.137 | 99.13 | 21.9 |
| 8.7 | -0.07 | -0.03 | 0.70 | 2.46 | 3.08 | 2.81 | 1.222 | 1.138 | 100.32 | 21.9 |
| 8.8 | -0.02 | -0.06 | 0.68 | 2.44 | 3.02 | 2.85 | 1.221 | 1.135 | 101.26 | 21.8 |
| 8.9 | 0.02 | -0.06 | 0.67 | 2.42 | 2.97 | 2.84 | 1.217 | 1.127 | 101.70 | 21.6 |
| 9.0 | 0.06 | -0.06 | 0.72 | 2.39 | 2.91 | 2.81 | 1.216 | 1.112 | 101.44 | 21.2 |
| 9.1 | 0.14 | -0.04 | 0.83 | 2.38 | 2.83 | 2.84 | 1.226 | 1.095 | 100.96 | 20.7 |
| 9.2 | 0.20 | 0.02 | 0.91 | 2.41 | 2.75 | 2.94 | 1.246 | 1.084 | 101.04 | 20.3 |
| 9.3 | 0.23 | 0.14 | 0.93 | 2.46 | 2.70 | 3.07 | 1.268 | 1.082 | 101.95 | 20.0 |
| 9.4 | 0.26 | 0.28 | 0.92 | 2.48 | 2.73 | 3.17 | 1.289 | 1.084 | 103.32 | 19.9 |
| 9.5 | 0.29 | 0.39 | 0.93 | 2.52 | 2.82 | 3.26 | 1.314 | 1.090 | 104.95 | 19.9 |
| 9.6 | 0.33 | 0.49 | 0.95 | 2.60 | 2.95 | 3.39 | 1.347 | 1.105 | 107.55 | 20.1 |
| 9.7 | 0.33 | 0.56 | 0.94 | 2.72 | 3.14 | 3.58 | 1.381 | 1.140 | 112.03 | 20.9 |
| 9.8 | 0.24 | 0.56 | 0.85 | 2.84 | 3.40 | 3.80 | 1.405 | 1.192 | 118.43 | 22.2 |
| 9.9 | 0.10 | 0.43 | 0.70 | 2.92 | 3.72 | 4.03 | 1.412 | 1.259 | 126.37 | 23.9 |
| 10.0 | -0.07 | 0.11 | 0.45 | 2.93 | 4.01 | 4.24 | 1.395 | 1.335 | 135.33 | 25.9 |
| 10.1 | -0.22 | -0.35 | 0.09 | 2.88 | 4.12 | 4.39 | 1.350 | 1.407 | 144.07 | 28.1 |
| 10.2 | -0.33 | -0.81 | -0.34 | 2.80 | 4.03 | 4.40 | 1.280 | 1.461 | 151.07 | 30.1 |
| 10.5 | -0.55 | -1.54 | -1.23 | 2.49 | 3.12 | 3.78 | 1.052 | 1.488 | 158.31 | 34.3 |
| 11.0 | -0.56 | -1.45 | -1.59 | 1.96 | 1.92 | 2.35 | 0.774 | 1.342 | 149.60 | 37.2 |
| 11.5 | -0.34 | -0.81 | -0.87 | 1.60 | 1.50 | 1.63 | 0.722 | 1.093 | 127.36 | 30.7 |
| 12.0 | 0.11 | -0.33 | -0.50 | 1.76 | 1.47 | 1.75 | 0.849 | 0.979 | 119.10 | 22.8 |
| 12.5 | -0.29 | -0.51 | -0.67 | 2.12 | 1.77 | 1.87 | 0.863 | 1.112 | 140.84 | 26.9 |
| 13.0 | -0.90 | -0.80 | -0.89 | 1.59 | 1.40 | 1.41 | 0.648 | 1.132 | 149.15 | 35.2 |
| 13.5 | -0.55 | -0.63 | -0.72 | 1.09 | 0.96 | 1.00 | 0.530 | 0.956 | 130.83 | 34.9 |
| 14.0 | -0.34 | -0.42 | -0.44 | 0.96 | 0.88 | 0.90 | 0.546 | 0.834 | 118.41 | 29.3 |
| 14.5 | -0.23 | -0.30 | -0.34 | 0.89 | 0.76 | 0.83 | 0.542 | 0.763 | 112.11 | 26.9 |
| 15.0 | -0.15 | -0.19 | -0.24 | 0.81 | 0.69 | 0.74 | 0.538 | 0.695 | 105.65 | 24.6 |
| 15.5 | -0.07 | -0.06 | -0.18 | 0.77 | 0.61 | 0.66 | 0.541 | 0.629 | 98.81 | 22.0 |
| 16.0 | 0.00 | 0.04 | -0.05 | 0.70 | 0.62 | 0.60 | 0.564 | 0.567 | 91.94 | 18.6 |
| 16.5 | 0.06 | 0.07 | 0.02 | 0.68 | 0.61 | 0.58 | 0.581 | 0.536 | 89.62 | 16.7 |
| 17.0 | 0.09 | 0.14 | 0.08 | 0.64 | 0.59 | 0.55 | 0.596 | 0.499 | 86.06 | 14.8 |
| 17.5 | 0.13 | 0.16 | 0.11 | 0.60 | 0.58 | 0.53 | 0.601 | 0.474 | 84.04 | 13.8 |
| 18.0 | 0.15 | 0.18 | 0.16 | 0.62 | 0.57 | 0.48 | 0.610 | 0.455 | 83.08 | 12.9 |
| 18.5 | 0.15 | 0.18 | 0.21 | 0.55 | 0.53 | 0.46 | 0.602 | 0.427 | 80.01 | 12.4 |
| 19.0 | 0.18 | 0.22 | 0.24 | 0.48 | 0.48 | 0.45 | 0.605 | 0.389 | 74.95 | 11.3 |
| 19.5 | 0.22 | 0.25 | 0.27 | 0.44 | 0.46 | 0.43 | 0.615 | 0.360 | 71.23 | 10.2 |
| 20.0 | 0.25 | 0.26 | 0.29 | 0.42 | 0.42 | 0.41 | 0.618 | 0.338 | 68.45 | 9.5 |
| 20.5 | 0.28 | 0.29 | 0.32 | 0.38 | 0.40 | 0.38 | 0.626 | 0.309 | 64.15 | 8.6 |
| 21.0 | 0.32 | 0.32 | 0.35 | 0.36 | 0.37 | 0.36 | 0.640 | 0.284 | 60.36 | 7.6 |
| 21.5 | 0.35 | 0.35 | 0.37 | 0.35 | 0.37 | 0.35 | 0.654 | 0.272 | 59.34 | 6.9 |

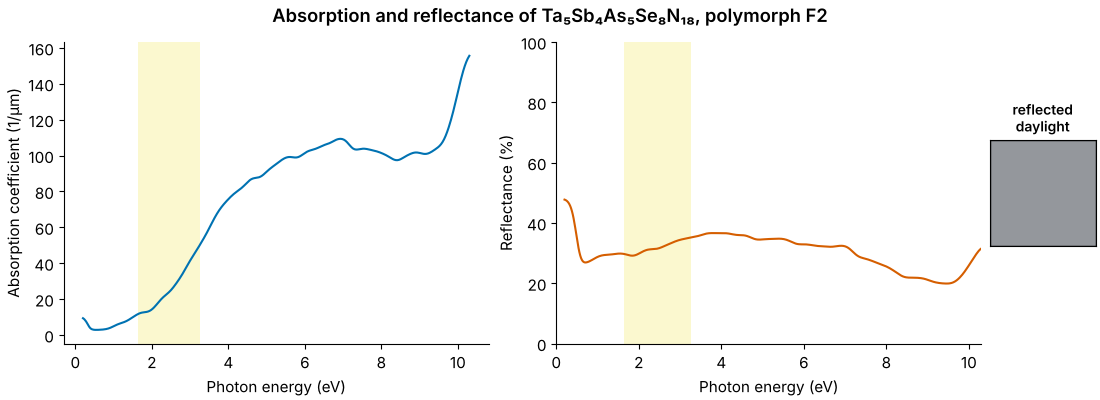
The absorption coefficient of the mean permittivity (left), and the reflectance face on as a mean over polarisations, smoothed by 0.05 eV (middle). Yellow marks the visible range. The square is the colour of reflected daylight.

Reflected daylight has the CIELAB coordinates L* 63, a* 0, b* -3, which is grey.

These are the most prominent peaks of the mean ε₂ between bands below 10 eV, after smoothing by 0.1 eV.

| Energy (eV) | ε₂ |
| --- | --- |
| 3.66 | 10.04 |

#### Energy loss and films

A fast electron loses energy in proportion to −Im(1/ε), which peaks at a plasmon, where ε₁ passes through zero. A peak at which ε₁ stays far from zero comes from transitions between bands, and the main plasmon can lie above the range shown. Local fields, which are left out, move such peaks.

A free-standing film of thickness d passes the share |(1 − r²) e^(iδ) / (1 − r² e^(2iδ))|² of the light, with r = (√ε − 1)/(√ε + 1) and δ = 2π √ε d/λ. The table gives it in %, for the mean permittivity.

| Wavelength (nm) | 5 nm | 20 nm | 50 nm |
| --- | --- | --- | --- |
| 193 | 51.0 | 11.3 | 0.5 |
| 248 | 47.3 | 11.3 | 0.8 |
| 355 | 47.5 | 13.6 | 2.9 |
| 405 | 53.4 | 17.2 | 6.1 |
| 486 | 64.7 | 24.6 | 13.2 |
| 589 | 74.5 | 33.3 | 18.1 |
| 656 | 79.6 | 40.1 | 20.9 |
| 1064 | 89.3 | 59.4 | 30.8 |
| 1550 | 94.7 | 76.7 | 48.4 |
| 2500 | 96.5 | 86.2 | 68.5 |

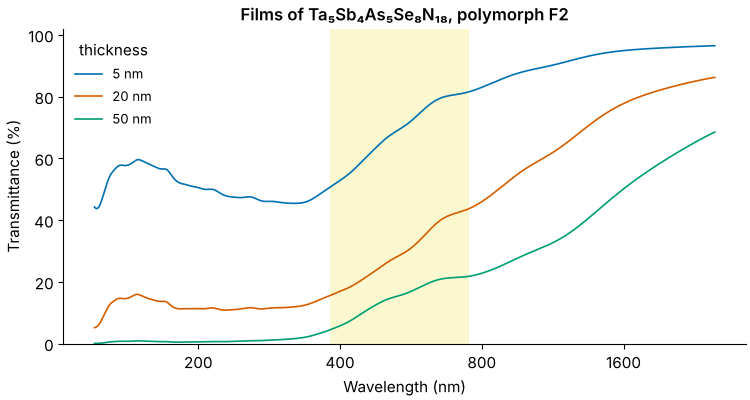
The transmittance of free-standing films of fine grains. Yellow marks the visible range.

#### Error bars

Each value was found again on each mesh alone. Its error bar is their standard deviation. The meshes are close to each other, and all have the same count along a₃, so that covers only part of the sampling's error, and not the smearing, the functional or the assumed damping. Every mesh has the carriers' plasma energies, whose own error is left out.

|  | Value | 6×2×2 | 7×2×2 | 7×3×2 | ± |
| --- | --- | --- | --- | --- | --- |
| Plasma edge along x, where ε₁ first rises through zero (eV) | 0.56 | 0.55 | 0.56 | 0.57 | 0.01 |
| Reflectance at 193 nm (%) | 32.3 | 32.3 | 32.1 | 32.5 | 0.2 |
| Reflectance at 450 nm (%) | 33.2 | 33.1 | 33.1 | 33.2 | 0.1 |
| Reflectance at 589 nm (%) | 30.6 | 30.8 | 30.6 | 30.5 | 0.1 |
| Reflectance at 1550 nm (%) | 27.2 | 27.4 | 27.3 | 27.0 | 0.2 |

#### Limits

n, k, α, the loss function and the films use the plain mean of ε, which is rough wherever ε₁ has unlike signs along the axes.





Further known sources of error: the limited number of empty bands.

## Fermi surface and conduction of Ta5Sb4As5Se8N18 (F2)

The bands are VASP's, in r²SCAN, with a Hubbard U where the polymorph has one.

The values are those of state F2-1, which stands for the polymorph.

The cell, in Å, is the one relaxed in r²SCAN+rVV10, with 40 atoms. Tensors are in its Cartesian frame.

```
    3.5738     0.0008     0.0007
   -1.7801    11.5141    -0.0061
   -1.2829    -2.7443    21.2046
```

The density was found in r²SCAN without spin polarisation or U, in VASP, with plane waves to 500 eV on a 9×3×2 mesh. The levels were then calculated on a 20×6×4 mesh, at 244 distinct points, and BoltzTraP2's Fourier series carried them to a 147×45×25 one. All that took 15819 s on 16 CPUs (AMD EPYC). These are the levels of the 8 bands that come nearest to the Fermi level, in eV from VASP's value of it, at the 120 points where one is nearest.

| k | Band 164 | Band 165 | Band 166 | Band 167 | Band 168 | Band 169 | Band 170 | Band 171 |
| --- | --- | --- | --- | --- | --- | --- | --- | --- |
| (−0.2, 0.167, 0) | −1.025 | −0.976 | −0.847 | −0.695 | −0.581 | −0.002 | 0.289 | 0.967 |
| (−0.2, 0.167, 0.25) | −1.025 | −0.976 | −0.847 | −0.695 | −0.581 | −0.002 | 0.289 | 0.967 |
| (0.2, −0.167, 0.25) | −1.026 | −0.976 | −0.846 | −0.695 | −0.581 | −0.002 | 0.289 | 0.967 |
| (−0.2, 0.167, 0.5) | −1.026 | −0.976 | −0.846 | −0.695 | −0.581 | −0.002 | 0.289 | 0.966 |
| (0.2, 0, 0.25) | −1.023 | −0.973 | −0.847 | −0.684 | −0.583 | −0.005 | 0.288 | 0.966 |
| (−0.2, 0, 0.25) | −1.022 | −0.973 | −0.847 | −0.684 | −0.583 | −0.005 | 0.288 | 0.966 |
| (0.2, 0, 0.5) | −1.023 | −0.973 | −0.847 | −0.685 | −0.583 | −0.005 | 0.288 | 0.966 |
| (0.2, 0, 0) | −1.022 | −0.973 | −0.848 | −0.684 | −0.583 | −0.006 | 0.288 | 0.966 |
| (−0.2, 0.333, 0) | −1.016 | −0.968 | −0.857 | −0.654 | −0.571 | −0.033 | 0.285 | 0.967 |
| (−0.2, 0.333, 0.25) | −1.016 | −0.968 | −0.856 | −0.654 | −0.571 | −0.033 | 0.285 | 0.967 |
| (0.2, −0.333, 0.25) | −1.016 | −0.968 | −0.856 | −0.654 | −0.571 | −0.033 | 0.285 | 0.967 |
| (−0.2, 0.333, 0.5) | −1.016 | −0.968 | −0.856 | −0.654 | −0.571 | −0.033 | 0.285 | 0.967 |
| (0.2, 0.167, 0) | −1.014 | −0.970 | −0.859 | −0.657 | −0.559 | −0.041 | 0.284 | 0.968 |
| (0.15, 0.5, 0) | −0.935 | −0.830 | −0.629 | −0.427 | −0.408 | 0.041 | 0.719 | 0.967 |
| (0.2, 0.167, 0.25) | −1.014 | −0.970 | −0.858 | −0.657 | −0.559 | −0.041 | 0.284 | 0.968 |
| (0.15, 0.5, 0.25) | −0.935 | −0.830 | −0.629 | −0.427 | −0.408 | 0.041 | 0.719 | 0.967 |
| (−0.15, 0.5, 0.25) | −0.935 | −0.830 | −0.629 | −0.427 | −0.408 | 0.041 | 0.719 | 0.967 |
| (−0.2, −0.167, 0.25) | −1.014 | −0.970 | −0.859 | −0.657 | −0.559 | −0.041 | 0.284 | 0.968 |
| (0.2, 0.167, 0.5) | −1.014 | −0.970 | −0.858 | −0.657 | −0.559 | −0.041 | 0.284 | 0.967 |
| (0.15, 0.5, 0.5) | −0.935 | −0.830 | −0.629 | −0.427 | −0.408 | 0.041 | 0.719 | 0.967 |
| (0.15, 0.333, 0) | −0.936 | −0.826 | −0.626 | −0.430 | −0.410 | 0.044 | 0.720 | 0.969 |
| (0.15, 0.333, 0.25) | −0.936 | −0.826 | −0.626 | −0.430 | −0.410 | 0.044 | 0.720 | 0.969 |
| (−0.15, −0.333, 0.25) | −0.936 | −0.826 | −0.626 | −0.430 | −0.410 | 0.044 | 0.720 | 0.969 |
| (0.15, 0.333, 0.5) | −0.936 | −0.826 | −0.626 | −0.430 | −0.410 | 0.044 | 0.720 | 0.969 |
| (0.2, 0.5, 0) | −1.004 | −0.985 | −0.873 | −0.682 | −0.517 | −0.068 | 0.283 | 0.975 |
| (0.2, 0.5, 0.25) | −1.004 | −0.985 | −0.873 | −0.682 | −0.517 | −0.068 | 0.283 | 0.974 |
| (−0.2, 0.5, 0.25) | −1.004 | −0.985 | −0.873 | −0.682 | −0.517 | −0.068 | 0.283 | 0.975 |
| (0.2, 0.5, 0.5) | −1.005 | −0.985 | −0.873 | −0.682 | −0.517 | −0.068 | 0.283 | 0.974 |
| (0.2, 0.333, 0) | −1.004 | −0.988 | −0.876 | −0.685 | −0.511 | −0.072 | 0.282 | 0.976 |
| (0.2, 0.333, 0.25) | −1.004 | −0.988 | −0.876 | −0.685 | −0.511 | −0.072 | 0.282 | 0.976 |
| (−0.2, −0.333, 0.25) | −1.004 | −0.988 | −0.876 | −0.685 | −0.511 | −0.072 | 0.282 | 0.976 |
| (0.2, 0.333, 0.5) | −1.004 | −0.988 | −0.876 | −0.685 | −0.511 | −0.072 | 0.282 | 0.975 |
| (−0.15, 0.333, 0) | −0.940 | −0.801 | −0.587 | −0.506 | −0.428 | 0.084 | 0.730 | 0.998 |
| (−0.15, 0.333, 0.25) | −0.940 | −0.801 | −0.587 | −0.506 | −0.428 | 0.084 | 0.730 | 0.998 |
| (0.15, −0.333, 0.25) | −0.940 | −0.801 | −0.587 | −0.506 | −0.428 | 0.084 | 0.729 | 0.998 |
| (−0.15, 0.333, 0.5) | −0.941 | −0.801 | −0.587 | −0.506 | −0.428 | 0.084 | 0.729 | 0.998 |
| (0.15, 0.167, 0) | −0.939 | −0.799 | −0.583 | −0.518 | −0.428 | 0.088 | 0.731 | 1.003 |
| (0.15, 0.167, 0.25) | −0.940 | −0.799 | −0.583 | −0.518 | −0.428 | 0.088 | 0.732 | 1.003 |
| (−0.15, −0.167, 0.25) | −0.939 | −0.799 | −0.583 | −0.518 | −0.428 | 0.088 | 0.731 | 1.003 |
| (0.15, 0.167, 0.5) | −0.940 | −0.799 | −0.583 | −0.518 | −0.428 | 0.088 | 0.732 | 1.002 |
| (0.1, 0.5, 0) | −0.818 | −0.789 | −0.374 | −0.345 | −0.092 | 0.131 | 0.856 | 1.213 |
| (0.1, 0.5, 0.25) | −0.818 | −0.789 | −0.374 | −0.345 | −0.092 | 0.131 | 0.857 | 1.213 |
| (−0.1, 0.5, 0.25) | −0.818 | −0.789 | −0.374 | −0.345 | −0.092 | 0.131 | 0.857 | 1.213 |
| (0.1, 0.5, 0.5) | −0.818 | −0.789 | −0.374 | −0.345 | −0.092 | 0.131 | 0.856 | 1.213 |
| (0.1, 0.333, 0) | −0.821 | −0.758 | −0.400 | −0.346 | −0.097 | 0.144 | 0.871 | 1.214 |
| (0.1, 0.333, 0.25) | −0.821 | −0.758 | −0.400 | −0.346 | −0.097 | 0.144 | 0.871 | 1.214 |
| (−0.1, −0.333, 0.25) | −0.820 | −0.758 | −0.400 | −0.346 | −0.097 | 0.144 | 0.871 | 1.214 |
| (0.1, 0.333, 0.5) | −0.821 | −0.758 | −0.400 | −0.346 | −0.097 | 0.144 | 0.871 | 1.214 |
| (0.25, 0.333, 0) | −1.234 | −1.107 | −0.944 | −0.844 | −0.675 | −0.219 | −0.103 | 0.925 |
| (0.25, 0.333, 0.25) | −1.234 | −1.107 | −0.944 | −0.845 | −0.675 | −0.218 | −0.103 | 0.924 |
| (−0.25, −0.333, 0.25) | −1.233 | −1.107 | −0.944 | −0.844 | −0.675 | −0.218 | −0.103 | 0.925 |
| (−0.25, 0.167, 0.5) | −1.219 | −1.073 | −0.963 | −0.792 | −0.717 | −0.161 | −0.103 | 0.811 |
| (0.25, 0.333, 0.5) | −1.233 | −1.107 | −0.944 | −0.845 | −0.675 | −0.218 | −0.103 | 0.924 |
| (0.25, 0, 0) | −1.214 | −1.079 | −0.959 | −0.784 | −0.717 | −0.169 | −0.104 | 0.827 |
| (0.25, 0.167, 0) | −1.223 | −1.096 | −0.947 | −0.809 | −0.693 | −0.199 | −0.104 | 0.887 |
| (−0.25, 0.167, 0) | −1.219 | −1.073 | −0.964 | −0.792 | −0.717 | −0.161 | −0.104 | 0.811 |
| (−0.25, 0.333, 0) | −1.216 | −1.089 | −0.952 | −0.790 | −0.708 | −0.184 | −0.104 | 0.857 |
| (0.25, 0.5, 0) | −1.229 | −1.104 | −0.944 | −0.832 | −0.681 | −0.212 | −0.104 | 0.913 |
| (0.25, 0, 0.25) | −1.214 | −1.079 | −0.959 | −0.784 | −0.717 | −0.169 | −0.104 | 0.827 |
| (−0.25, 0, 0.25) | −1.214 | −1.079 | −0.959 | −0.784 | −0.718 | −0.169 | −0.104 | 0.827 |
| (0.25, 0.167, 0.25) | −1.223 | −1.097 | −0.947 | −0.809 | −0.693 | −0.199 | −0.104 | 0.886 |
| (−0.25, 0.167, 0.25) | −1.219 | −1.073 | −0.964 | −0.792 | −0.717 | −0.161 | −0.104 | 0.811 |
| (−0.25, 0.333, 0.25) | −1.216 | −1.089 | −0.952 | −0.790 | −0.708 | −0.184 | −0.104 | 0.857 |
| (0.25, 0.5, 0.25) | −1.229 | −1.104 | −0.944 | −0.832 | −0.681 | −0.212 | −0.104 | 0.912 |
| (−0.25, 0.5, 0.25) | −1.229 | −1.104 | −0.944 | −0.832 | −0.681 | −0.212 | −0.104 | 0.913 |
| (0.25, −0.333, 0.25) | −1.216 | −1.089 | −0.951 | −0.790 | −0.708 | −0.184 | −0.104 | 0.857 |
| (0.25, −0.167, 0.25) | −1.219 | −1.073 | −0.963 | −0.792 | −0.717 | −0.161 | −0.104 | 0.811 |
| (−0.25, −0.167, 0.25) | −1.223 | −1.097 | −0.947 | −0.809 | −0.693 | −0.199 | −0.104 | 0.887 |
| (0.25, 0, 0.5) | −1.214 | −1.079 | −0.959 | −0.785 | −0.717 | −0.169 | −0.104 | 0.827 |
| (0.25, 0.167, 0.5) | −1.223 | −1.097 | −0.947 | −0.809 | −0.693 | −0.199 | −0.104 | 0.886 |
| (−0.25, 0.333, 0.5) | −1.216 | −1.089 | −0.951 | −0.790 | −0.708 | −0.184 | −0.104 | 0.857 |
| (0.25, 0.5, 0.5) | −1.229 | −1.104 | −0.944 | −0.832 | −0.681 | −0.212 | −0.104 | 0.912 |
| (−0.1, 0.333, 0) | −0.835 | −0.705 | −0.467 | −0.345 | −0.107 | 0.172 | 0.910 | 1.217 |
| (−0.1, 0.333, 0.25) | −0.835 | −0.704 | −0.467 | −0.345 | −0.107 | 0.172 | 0.910 | 1.217 |
| (0.1, −0.333, 0.25) | −0.835 | −0.705 | −0.467 | −0.345 | −0.107 | 0.172 | 0.910 | 1.217 |
| (−0.1, 0.333, 0.5) | −0.836 | −0.704 | −0.467 | −0.345 | −0.107 | 0.172 | 0.910 | 1.217 |
| (0.1, 0.167, 0) | −0.846 | −0.672 | −0.522 | −0.342 | −0.112 | 0.187 | 0.948 | 1.222 |
| (0.1, 0.167, 0.25) | −0.847 | −0.672 | −0.522 | −0.342 | −0.112 | 0.187 | 0.948 | 1.222 |
| (−0.1, −0.167, 0.25) | −0.846 | −0.672 | −0.522 | −0.342 | −0.112 | 0.187 | 0.948 | 1.222 |
| (0.1, 0.167, 0.5) | −0.847 | −0.672 | −0.522 | −0.342 | −0.112 | 0.187 | 0.948 | 1.222 |
| (−0.1, 0.167, 0) | −0.856 | −0.643 | −0.593 | −0.336 | −0.116 | 0.201 | 1.004 | 1.230 |
| (−0.1, 0.167, 0.25) | −0.857 | −0.643 | −0.593 | −0.336 | −0.116 | 0.201 | 1.004 | 1.230 |
| (0.1, −0.167, 0.25) | −0.857 | −0.643 | −0.593 | −0.336 | −0.116 | 0.201 | 1.004 | 1.230 |
| (−0.1, 0.167, 0.5) | −0.857 | −0.643 | −0.593 | −0.336 | −0.116 | 0.201 | 1.004 | 1.230 |
| (0.1, 0, 0) | −0.854 | −0.634 | −0.621 | −0.332 | −0.117 | 0.204 | 1.030 | 1.234 |
| (0.1, 0, 0.25) | −0.855 | −0.633 | −0.621 | −0.332 | −0.117 | 0.204 | 1.029 | 1.235 |
| (−0.1, 0, 0.25) | −0.855 | −0.634 | −0.621 | −0.332 | −0.117 | 0.204 | 1.030 | 1.235 |
| (0.1, 0, 0.5) | −0.856 | −0.633 | −0.621 | −0.332 | −0.117 | 0.204 | 1.029 | 1.234 |
| (−0.15, 0.167, 0) | −0.932 | −0.801 | −0.625 | −0.550 | −0.427 | 0.119 | 0.745 | 1.046 |
| (−0.15, 0.167, 0.25) | −0.932 | −0.801 | −0.625 | −0.550 | −0.427 | 0.119 | 0.745 | 1.046 |
| (0.15, −0.167, 0.25) | −0.932 | −0.801 | −0.625 | −0.550 | −0.427 | 0.119 | 0.745 | 1.046 |
| (−0.15, 0.167, 0.5) | −0.932 | −0.801 | −0.625 | −0.550 | −0.427 | 0.119 | 0.745 | 1.045 |
| (0.15, 0, 0) | −0.928 | −0.801 | −0.633 | −0.549 | −0.426 | 0.120 | 0.746 | 1.049 |
| (0.15, 0, 0.25) | −0.928 | −0.801 | −0.633 | −0.548 | −0.426 | 0.120 | 0.746 | 1.049 |
| (−0.15, 0, 0.25) | −0.928 | −0.802 | −0.633 | −0.549 | −0.426 | 0.120 | 0.746 | 1.049 |
| (0.15, 0, 0.5) | −0.928 | −0.801 | −0.633 | −0.548 | −0.426 | 0.120 | 0.746 | 1.049 |
| (0.05, 0, 0) | −0.828 | −0.649 | −0.514 | −0.252 | 0.198 | 0.257 | 1.042 | 1.254 |
| (0.05, 0, 0.25) | −0.828 | −0.649 | −0.514 | −0.252 | 0.198 | 0.257 | 1.042 | 1.254 |
| (−0.05, 0, 0.25) | −0.829 | −0.649 | −0.514 | −0.252 | 0.198 | 0.257 | 1.042 | 1.254 |
| (0.05, 0, 0.5) | −0.829 | −0.649 | −0.514 | −0.252 | 0.198 | 0.257 | 1.042 | 1.254 |
| (−0.05, 0.167, 0) | −0.818 | −0.610 | −0.543 | −0.250 | 0.199 | 0.265 | 0.988 | 1.226 |
| (−0.05, 0.167, 0.25) | −0.819 | −0.610 | −0.542 | −0.250 | 0.199 | 0.265 | 0.988 | 1.226 |
| (0.05, −0.167, 0.25) | −0.819 | −0.610 | −0.543 | −0.250 | 0.199 | 0.265 | 0.988 | 1.226 |
| (−0.05, 0.167, 0.5) | −0.819 | −0.610 | −0.542 | −0.250 | 0.199 | 0.265 | 0.988 | 1.226 |
| (0.05, 0.167, 0) | −0.813 | −0.595 | −0.547 | −0.248 | 0.200 | 0.269 | 0.951 | 1.209 |
| (−0.05, −0.167, 0.25) | −0.814 | −0.595 | −0.547 | −0.248 | 0.200 | 0.269 | 0.951 | 1.209 |
| (0.05, 0.167, 0.25) | −0.814 | −0.596 | −0.547 | −0.248 | 0.201 | 0.269 | 0.951 | 1.209 |
| (0.05, 0.167, 0.5) | −0.814 | −0.596 | −0.547 | −0.248 | 0.201 | 0.269 | 0.951 | 1.209 |
| (−0.05, 0.333, 0) | −0.811 | −0.658 | −0.463 | −0.245 | 0.203 | 0.282 | 0.861 | 1.164 |
| (−0.05, 0.333, 0.25) | −0.811 | −0.658 | −0.463 | −0.245 | 0.203 | 0.282 | 0.861 | 1.164 |
| (0.05, −0.333, 0.25) | −0.811 | −0.658 | −0.463 | −0.245 | 0.203 | 0.283 | 0.861 | 1.164 |
| (−0.05, 0.333, 0.5) | −0.811 | −0.658 | −0.463 | −0.245 | 0.203 | 0.283 | 0.861 | 1.164 |
| (0.05, 0.333, 0) | −0.803 | −0.687 | −0.424 | −0.244 | 0.204 | 0.285 | 0.830 | 1.148 |
| (0.05, 0.333, 0.25) | −0.803 | −0.687 | −0.424 | −0.244 | 0.204 | 0.285 | 0.830 | 1.148 |
| (−0.05, −0.333, 0.25) | −0.803 | −0.687 | −0.424 | −0.244 | 0.204 | 0.285 | 0.830 | 1.148 |
| (0.05, 0.333, 0.5) | −0.803 | −0.687 | −0.424 | −0.244 | 0.204 | 0.285 | 0.830 | 1.148 |
| (0.05, 0.5, 0) | −0.794 | −0.722 | −0.370 | −0.242 | 0.206 | 0.290 | 0.790 | 1.126 |
| (0.05, 0.5, 0.25) | −0.794 | −0.722 | −0.370 | −0.243 | 0.206 | 0.290 | 0.790 | 1.126 |
| (−0.05, 0.5, 0.25) | −0.794 | −0.722 | −0.370 | −0.242 | 0.206 | 0.290 | 0.790 | 1.126 |
| (0.05, 0.5, 0.5) | −0.794 | −0.722 | −0.370 | −0.243 | 0.206 | 0.290 | 0.790 | 1.126 |

For the density VASP printed:

```
       N       E                     dE             d eps       ncg     rms          rms(c)
DAV:   1    -0.726345250781E+03   -0.72635E+03   -0.12437E+01 20864   0.210E+01    0.649E+01
DAV:   2    -0.725648881026E+03    0.69637E+00   -0.28323E+00 22528   0.126E+01    0.496E+01
DAV:   3    -0.730598328773E+03   -0.49494E+01   -0.16857E+01 21176   0.279E+01    0.214E+01
DAV:   4    -0.725293528773E+03    0.53048E+01   -0.18131E+01 22008   0.163E+01    0.374E+00
DAV:   5    -0.725571365650E+03   -0.27784E+00   -0.11346E+00 22512   0.421E+00    0.290E+00
DAV:   6    -0.725580632822E+03   -0.92672E-02   -0.21747E-01 22600   0.170E+00    0.272E+00
DAV:   7    -0.725578202724E+03    0.24301E-02   -0.27496E-02 21616   0.868E-01    0.146E+00
DAV:   8    -0.725562725283E+03    0.15477E-01   -0.34605E-02 22288   0.177E+00    0.271E+00
DAV:   9    -0.725562927142E+03   -0.20186E-03   -0.23205E-02 20856   0.744E-01    0.324E-01
DAV:  10    -0.725563013442E+03   -0.86299E-04   -0.33118E-03 19480   0.304E-01    0.244E-01
DAV:  11    -0.725563032725E+03   -0.19284E-04   -0.62355E-04 13576   0.164E-01    0.155E-01
DAV:  12    -0.725562908588E+03    0.12414E-03   -0.48496E-04 13192   0.224E-01    0.170E-01
DAV:  13    -0.725562955324E+03   -0.46736E-04   -0.46087E-04 13496   0.174E-01    0.404E-02
DAV:  14    -0.725562968494E+03   -0.13169E-04   -0.10790E-04 10632   0.121E-01    0.352E-02
DAV:  15    -0.725562974566E+03   -0.60727E-05   -0.62982E-05  9904   0.117E-01
   1 F= -.72556297E+03 E0= -.72555744E+03  d E =-.110765E-01
```

### The Fermi surface

Counting the electrons on the fine mesh at 300 K puts the Fermi level +5 meV from VASP's. The sheets are:

| Band | Share of the zone filled | States per eV and cell | Speed (10⁶ m/s) | Width (eV) |
| --- | --- | --- | --- | --- |
| 168 | 0.831 | 0.580 | 0.60 | 1.38 |
| 169 | 0.636 | 1.68 | 0.21 | 1.40 |
| 170 | 0.533 | 0.557 | 0.62 | 1.71 |

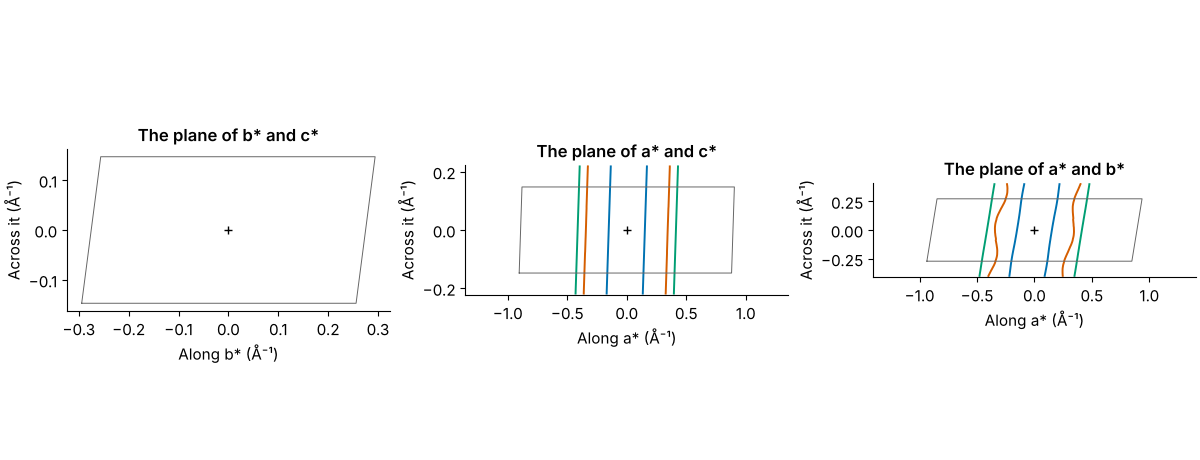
The Fermi surface of Ta5Sb4As5Se8N18 (F2), cut by three planes through Γ, which the cross marks. The grey outline is one cell of the reciprocal lattice, whose a*, b* and c* lie along the Cartesian directions (0.99, 0.15, 0.08), (0.00, 0.99, 0.13) and (0.00, 0.00, 1.00). A long, thin plane is stretched, so its two axes have different scales. No sheet crosses a plane that is empty. Colours tell the bands apart.

### Conduction

With one time τ between collisions, σ/τ = e² ∑ vv (−∂f/∂E) over a unit volume. At 300 K, in 10¹⁹ S/(m s), it is:

```
    9.072     0.002     0.002
    0.002     0.082     0.000
    0.002     0.000     0.000
```

Each principal value gives a plasma energy ħ√(σ/τε₀). With one free path λ instead, σ/λ is the same sum with each term over its speed. In 10¹⁴ S/m² it is:

```
    1.885     0.000     0.000
    0.000     0.038     0.000
    0.000     0.000     0.000
```

3 bands cross the Fermi level, with 0.071 states per eV and atom and a root mean square speed of 0.42×10⁶ m/s. The unscreened plasma energies along the principal axes are under 0.01, 0.20 and 2.1 eV. The product of the resistivity and the free path is 160×10⁻¹⁶ Ω m², the inverse of the mean σ/λ, which is for grains side by side.

| T (K) | Fermi level (meV) | States per eV and atom | σ/τ (S/(m s)) | σ/τ on the coarser mesh | S (μV/K) | S on the coarser mesh |
| --- | --- | --- | --- | --- | --- | --- |
| 300 | +5 | 0.0705 | 3.05×10¹⁹ | 2.73×10¹⁹ | 0.0 | +0.1 |
| 600 | +3 | 0.0723 | 3.02×10¹⁹ | 2.72×10¹⁹ | +2.5 | +1.2 |
| 900 | +4 | 0.0766 | 2.98×10¹⁹ | 2.70×10¹⁹ | +7.1 | +5.5 |

### Limits

The crystal conducts over twenty times better along (1.00, 0.00, 0.00) than across it. A metal so nearly one-dimensional is prone to a distortion or a spin wave that a larger cell would allow. Across that axis band transport hardly applies. Spin–orbit coupling, which is strong on Ta, may split bands and reshape the sheets. A mesh twice as coarse, on the same density, changes the mean σ/τ by 10%, and a Fourier series smooths the places where bands cross. Spin–orbit coupling is left out. The time between collisions wasn't calculated, since that needs the coupling to phonons, so no resistivity is predicted. One time for all carriers often gives a metal's Seebeck coefficient the wrong sign.

## Electron–phonon coupling and superconductivity of Ta5Sb4As5Se8N18 in polymorph F2

Structure: F2-1 (P1), 40 atoms; these results are for that ordering alone

Phonons scatter a metal's electrons between states at the Fermi level, and the strength λ of that scattering sets their extra mass and whether they pair. It is λ = N Σ ⟨|∂H/∂q|²⟩/ω², summed over the modes of a supercell, where N is its density of states for one spin, q is a mode's mass-weighted amplitude, and the mean is over pairs of states at the Fermi level.

The modes are sorted by frequency into groups. A group's modes are displaced together, each by A/ω with a random sign, so that the mean square change ΔH of the Hamiltonian is A² times the group's sum, apart from cross terms that average out over patterns of signs. A is set so that no atom moves by more than 0.04 Å. VASP calculates each arrangement forward and reversed. Its Hamiltonian is rebuilt among the states at rest within 2 eV of the Fermi level, from its levels and the overlaps of the smooth orbitals, and ΔH is half the difference of the two.

Gaussians stand for the Fermi surface, and their width is their standard deviation. S is the weighted sum of |ΔH|² over pairs of different states, and P their weight. Pairs that lie too close in wave vector for the supercell to tell apart have the rest of the weight, n² − P, where n is the mesh's own density of states. They take D, the variance of the states' own shifts. So the mean square is [S + (n² − P) D]/n², or S/P where P exceeds n².

The modes are those of the learned potential PET-MAD. The same runs correct their stiffness: r is DFT's restoring work on a group, −Σ F·u over the atoms' forces and displacements, over the potential's, which is A² for each mode. A group's coupling is then λ = N × mean square/(A² r), and its frequency is the potential's times √r.

### The density of states

The electron density of the primitive cell of 40 atoms was converged on a mesh of 7×3×2, in r²SCAN+rVV10:

```
ENCUT = 500
EDIFF = 4e-06
NBANDS = 205
ISMEAR = 0
SIGMA = 0.15
METAGGA = R2SCAN
LUSE_VDW = True
BPARAM = 11.95
CPARAM = 0.0093
ISYM = -1
```

```
       N       E                     dE             d eps       ncg     rms          rms(c)
DAV:   1    -0.715668498850E+03   -0.71567E+03   -0.13037E+01 14770   0.177E+01    0.780E+01
DAV:   2    -0.715436720113E+03    0.23178E+00   -0.12195E+00 16160   0.916E+00    0.485E+01
DAV:   3    -0.715599760284E+03   -0.16304E+00   -0.14648E+00 15900   0.652E+00    0.338E+00
DAV:   4    -0.715450311532E+03    0.14945E+00   -0.38244E-01 15870   0.465E+00    0.854E-01
DAV:   5    -0.715461070931E+03   -0.10759E-01   -0.30531E-01 16070   0.207E+00    0.999E-01
DAV:   6    -0.715453105097E+03    0.79658E-02   -0.59723E-02 15580   0.157E+00    0.458E-01
DAV:   7    -0.715454396643E+03   -0.12915E-02   -0.29107E-02 16380   0.621E-01    0.271E-01
DAV:   8    -0.715454186842E+03    0.20980E-03   -0.48445E-03 16000   0.431E-01    0.209E-01
DAV:   9    -0.715453794615E+03    0.39223E-03   -0.21161E-03 13920   0.300E-01    0.698E-02
DAV:  10    -0.715453823365E+03   -0.28750E-04   -0.15009E-03 15190   0.182E-01    0.497E-02
DAV:  11    -0.715453840418E+03   -0.17053E-04   -0.33385E-04 14740   0.757E-02    0.389E-02
DAV:  12    -0.715453817360E+03    0.23058E-04   -0.71857E-05 12110   0.507E-02    0.233E-02
DAV:  13    -0.715453805259E+03    0.12101E-04   -0.98079E-05 11610   0.413E-02    0.162E-02
DAV:  14    -0.715453805672E+03   -0.41266E-06   -0.89118E-06  7300   0.311E-02
   1 F= -.71545381E+03 E0= -.71543761E+03  d E =-.323922E-01
 E-fermi :   2.7731
```

With that density and the kinetic-energy density held, the levels were found again on a mesh of 14×5×3, where the electrons fill them to 2.8342 eV. That mesh gives:

| Gaussians' width (eV) | States per eV, spin and cell at the Fermi level |
| --- | --- |
| 0.05 | 1.2233 |
| 0.1 | 1.4151 |
| 0.15 | 1.5747 |
| 0.2 | 1.6789 |
| 0.3 | 1.8497 |

With Gaussians of 0.1 eV, from −1 to +1 eV about the Fermi level in steps of 0.05 eV, it is:

```
8.618 8.100 7.474 6.975 6.632 6.325 5.915 5.353 4.704 4.108 3.688 3.474 3.383 3.276 3.037 2.623 2.091 1.594 1.292 1.252 1.415 1.657 1.848 1.893 1.750 1.438 1.029 0.631 0.341 0.210 0.258 0.497 0.919 1.478 2.081 2.620 3.005 3.207 3.284 3.345 3.480
```

λ and the Sommerfeld coefficient take the density of states at 0.1 eV, 0.071 per eV and atom, the narrowest width that agrees within a tenth with the 0.071 of the carriers' calculation, which interpolates the bands and smears them as at 300 K. Their difference is taken as its error, which that choice keeps under a tenth.

### The main supercell, of 80 atoms

Its vectors are 7.15, 11.65 and 21.42 Å long. The potential's phonons, in THz, are:

```
3.33i 0.32i 0.41 0.41 0.45 0.54 0.66 0.70 0.78 0.80 0.88 0.90 0.93 0.98 0.99 1.04
1.06 1.13 1.18 1.21 1.28 1.29 1.33 1.37 1.38 1.44 1.47 1.49 1.50 1.53 1.54 1.55
1.57 1.60 1.63 1.67 1.68 1.69 1.70 1.79 1.80 1.81 1.83 1.85 1.85 1.91 1.97 1.99
2.05 2.07 2.11 2.12 2.15 2.15 2.20 2.27 2.29 2.31 2.38 2.39 2.44 2.45 2.45 2.47
2.52 2.53 2.54 2.63 2.63 2.67 2.70 2.73 2.76 2.77 2.81 2.84 2.85 2.90 2.93 2.95
3.06 3.11 3.14 3.17 3.18 3.22 3.26 3.32 3.33 3.42 3.44 3.52 3.59 3.65 3.66 3.66
3.69 3.70 3.73 3.77 3.83 3.85 3.88 3.94 3.95 4.06 4.10 4.24 4.28 4.30 4.31 4.37
4.38 4.40 4.42 4.44 4.45 4.48 4.49 4.55 4.56 4.56 4.57 4.57 4.61 4.63 4.64 4.66
4.66 4.69 4.73 4.75 4.76 4.83 4.85 4.87 4.88 4.90 4.91 4.96 4.97 4.97 5.04 5.06
5.08 5.08 5.16 5.16 5.18 5.19 5.22 5.28 5.30 5.30 5.31 5.33 5.33 5.33 5.38 5.39
5.42 5.48 5.49 5.56 5.58 5.62 5.69 5.73 5.83 5.84 5.85 5.96 6.05 6.08 6.13 6.19
6.27 6.40 6.45 6.46 6.57 6.63 6.65 6.67 6.71 6.74 6.76 6.81 6.91 6.91 7.03 7.13
7.17 7.21 7.22 7.28 7.30 7.67 7.80 11.43 11.50 12.08 12.44 12.64 12.74 13.38 14.36 14.38
14.56 16.27 16.34 16.95 17.34 19.08 19.14 19.62 20.39 21.10 22.06 22.18 22.80 23.97 24.20 69.99
70.02 70.22 70.24 70.29 70.31 70.37 70.39 70.47 70.49 70.53 70.54 70.54 70.59
```

| Group | Modes | From (THz) | To (THz) | Geometric mean (THz) | Share on N | Share on As | Share on Se | Share on Sb | Share on Ta |
| --- | --- | --- | --- | --- | --- | --- | --- | --- | --- |
| 1 | 23 | 0.41 | 1.38 | 0.89 | 0.55 | 0.09 | 0.14 | 0.19 | 0.04 |
| 2 | 64 | 1.44 | 3.33 | 2.24 | 0.46 | 0.09 | 0.14 | 0.14 | 0.17 |
| 3 | 110 | 3.42 | 7.80 | 5.11 | 0.26 | 0.19 | 0.32 | 0.08 | 0.15 |
| 4 | 24 | 11.43 | 24.20 | 16.63 | 0.96 | 0.00 | 0.01 | 0.00 | 0.03 |
| 5 | 14 | 69.99 | 70.59 | 70.36 | 1.00 | 0.00 | 0.00 | 0.00 | 0.00 |

At rest, on a 4×3×2 mesh of 12 distinct wave vectors, VASP gave the lines below. Each batch of displaced runs had its own run at rest, so n and P can differ in their last digits from those shown.

```
       N       E                     dE             d eps       ncg     rms          rms(c)
DAV:   1    -0.143144012357E+04   -0.14314E+04   -0.22438E+01 17835   0.185E+01    0.102E+02
DAV:   2    -0.143097090966E+04    0.46921E+00   -0.77843E+00 17910   0.112E+01    0.679E+01
DAV:   3    -0.143247808738E+04   -0.15072E+01   -0.10144E+01 19080   0.130E+01    0.514E+00
DAV:   4    -0.143079631654E+04    0.16818E+01   -0.92815E+00 18270   0.912E+00    0.104E+00
DAV:   5    -0.143090823472E+04   -0.11192E+00   -0.49748E-01 19275   0.217E+00    0.403E+00
DAV:   6    -0.143091118423E+04   -0.29495E-02   -0.75467E-02 19845   0.858E-01    0.293E+00
DAV:   7    -0.143090793367E+04    0.32506E-02   -0.11594E-02 18300   0.566E-01    0.362E-01
DAV:   8    -0.143090737337E+04    0.56030E-03   -0.85877E-03 19170   0.334E-01    0.192E-01
DAV:   9    -0.143090743931E+04   -0.65934E-04   -0.33342E-03 18675   0.199E-01    0.736E-01
DAV:  10    -0.143090741528E+04    0.24022E-04   -0.56748E-04 17340   0.104E-01    0.340E-01
DAV:  11    -0.143090738905E+04    0.26235E-04   -0.22068E-04 15420   0.831E-02    0.751E-02
DAV:  12    -0.143090737283E+04    0.16216E-04   -0.16752E-04 14580   0.467E-02    0.523E-02
DAV:  13    -0.143090736933E+04    0.35010E-05   -0.30318E-05 10395   0.407E-02
   1 F= -.14309074E+04 E0= -.14308668E+04  d E =-.811861E-01
 E-fermi :   2.8737
```

The root mean square force is 0.048 eV/Å. The levels within 0.45 eV of the Fermi level, measured from it, are:

```
(0.125, −0.333, −0.25): −0.399 −0.288 0.060 0.206
(0.125, −0.333, 0.25): −0.399 −0.288 0.060 0.206
(0.125, 0, −0.25): −0.294 0.051 0.200
(0.125, 0, 0.25): −0.294 0.051 0.200
(0.125, 0.333, −0.25): −0.449 −0.290 0.058 0.207
(0.125, 0.333, 0.25): −0.449 −0.290 0.058 0.207
(0.375, −0.333, −0.25): −0.383 −0.086
(0.375, −0.333, 0.25): −0.383 −0.086
(0.375, 0, −0.25): −0.380 −0.019
(0.375, 0, 0.25): −0.380 −0.019
(0.375, 0.333, −0.25): −0.407 −0.048
(0.375, 0.333, 0.25): −0.407 −0.048
```

With Gaussians of 0.15 eV this mesh has n = 3.2921 states per eV and spin, and its pairs of different states have the weight P = 4.5279 per eV².

As an example of the elements, these are the sizes in meV of pattern 1's ΔH among the levels nearest the Fermi level at (0.125, 0, −0.25), which lie at −0.674, −0.633, −0.580, −0.294, 0.051 and 0.200 eV:

```
Group 1
   0.45    0.86    0.85    1.06    1.00    1.42
   0.86    4.45    1.14    1.07    0.23    0.28
   0.85    1.14    0.80    0.82    0.49    0.17
   1.06    1.07    0.82    0.45    0.63    0.21
   1.00    0.23    0.49    0.63    0.85    0.60
   1.42    0.28    0.17    0.21    0.60    1.05
Group 2
   3.35    0.64    2.08    1.15    3.00    2.66
   0.64    1.05    0.16    1.34    2.38    1.05
   2.08    0.16    2.10    0.49    4.04    1.55
   1.15    1.34    0.49    1.50    2.58    0.93
   3.00    2.38    4.04    2.58    2.75    0.73
   2.66    1.05    1.55    0.93    0.73    2.65
Group 3
  11.98    5.40   16.23    9.29    1.17    7.96
   5.40    2.84    0.79    0.47    2.84    4.72
  16.23    0.79    5.68    3.58    6.84    8.67
   9.29    0.47    3.58    2.00    6.43   11.72
   1.17    2.84    6.84    6.43   12.31    4.53
   7.96    4.72    8.67   11.72    4.53   15.93
Group 4
  19.27    0.63    4.09    5.67    7.22    2.05
   0.63    1.97    1.78    1.14    1.38    1.74
   4.09    1.78   11.92    0.97    5.63    5.30
   5.67    1.14    0.97    3.48    3.97    1.96
   7.22    1.38    5.63    3.97   10.90    6.41
   2.05    1.74    5.30    1.96    6.41    5.70
Group 5
   0.15    0.03    0.04    0.12    0.09    0.03
   0.03    0.61    0.24    0.19    0.08    0.01
   0.04    0.24    0.10    0.17    0.10    0.07
   0.12    0.19    0.17    0.25    0.10    0.10
   0.09    0.08    0.10    0.10    0.05    0.04
   0.03    0.01    0.07    0.10    0.04    0.25
```

Pattern 1. VASP's last line for each group, forward and then reversed:

```
   1 F= -.14309061E+04 E0= -.14308656E+04  d E =-.810292E-01
   1 F= -.14309061E+04 E0= -.14308654E+04  d E =-.814560E-01
   1 F= -.14309049E+04 E0= -.14308644E+04  d E =-.809063E-01
   1 F= -.14309032E+04 E0= -.14308624E+04  d E =-.815662E-01
   1 F= -.14308662E+04 E0= -.14308253E+04  d E =-.818478E-01
   1 F= -.14308608E+04 E0= -.14308206E+04  d E =-.805470E-01
   1 F= -.14308829E+04 E0= -.14308428E+04  d E =-.800967E-01
   1 F= -.14308780E+04 E0= -.14308368E+04  d E =-.824051E-01
   1 F= -.14285914E+04 E0= -.14285509E+04  d E =-.810943E-01
   1 F= -.14281040E+04 E0= -.14280634E+04  d E =-.812770E-01
```

| Group | A² (meV) | DFT's work (meV) | S (meV²/eV²) | D (meV²) | Mean square (meV²) | Its λ |
| --- | --- | --- | --- | --- | --- | --- |
| 1 | 0.0706 | 2.53 | 2.700 | 0.310 | 0.430 | 0.0108 |
| 2 | 0.0957 | 7.21 | 19.104 | 1.377 | 2.564 | 0.0674 |
| 3 | 0.8876 | 91.34 | 167.313 | 28.338 | 31.934 | 0.1106 |
| 4 | 2.1029 | 53.99 | 153.493 | 13.221 | 21.859 | 0.0277 |
| 5 | 325.0253 | 5202.26 | 0.058 | 0.072 | 0.047 | 0.0000 |

Pattern 2. VASP's last line for each group, forward and then reversed:

```
   1 F= -.14309060E+04 E0= -.14308654E+04  d E =-.810932E-01
   1 F= -.14309076E+04 E0= -.14308670E+04  d E =-.812163E-01
   1 F= -.14309044E+04 E0= -.14308638E+04  d E =-.812306E-01
   1 F= -.14309027E+04 E0= -.14308620E+04  d E =-.813760E-01
   1 F= -.14308690E+04 E0= -.14308286E+04  d E =-.807689E-01
   1 F= -.14308699E+04 E0= -.14308291E+04  d E =-.816849E-01
   1 F= -.14308690E+04 E0= -.14308285E+04  d E =-.810685E-01
   1 F= -.14308638E+04 E0= -.14308229E+04  d E =-.816811E-01
   1 F= -.14289520E+04 E0= -.14289114E+04  d E =-.812164E-01
   1 F= -.14289954E+04 E0= -.14289548E+04  d E =-.812451E-01
```

| Group | A² (meV) | DFT's work (meV) | S (meV²/eV²) | D (meV²) | Mean square (meV²) | Its λ |
| --- | --- | --- | --- | --- | --- | --- |
| 1 | 0.0287 | 0.80 | 3.137 | 0.496 | 0.578 | 0.0358 |
| 2 | 0.1045 | 7.11 | 34.958 | 0.572 | 3.558 | 0.0857 |
| 3 | 0.7983 | 80.94 | 130.300 | 7.574 | 16.430 | 0.0632 |
| 4 | 3.1798 | 81.56 | 111.938 | 4.731 | 13.081 | 0.0110 |
| 5 | 246.0535 | 3922.06 | 0.233 | 0.057 | 0.055 | 0.0000 |

Pattern 3. VASP's last line for each group, forward and then reversed:

```
   1 F= -.14309060E+04 E0= -.14308653E+04  d E =-.813607E-01
   1 F= -.14309066E+04 E0= -.14308661E+04  d E =-.811050E-01
   1 F= -.14309002E+04 E0= -.14308588E+04  d E =-.828302E-01
   1 F= -.14309057E+04 E0= -.14308660E+04  d E =-.794693E-01
   1 F= -.14308717E+04 E0= -.14308314E+04  d E =-.804731E-01
   1 F= -.14308769E+04 E0= -.14308358E+04  d E =-.821717E-01
   1 F= -.14308662E+04 E0= -.14308258E+04  d E =-.806894E-01
   1 F= -.14308657E+04 E0= -.14308248E+04  d E =-.818211E-01
   1 F= -.14286589E+04 E0= -.14286183E+04  d E =-.812146E-01
   1 F= -.14290553E+04 E0= -.14290147E+04  d E =-.811749E-01
```

| Group | A² (meV) | DFT's work (meV) | S (meV²/eV²) | D (meV²) | Mean square (meV²) | Its λ |
| --- | --- | --- | --- | --- | --- | --- |
| 1 | 0.0450 | 2.07 | 3.127 | 0.185 | 0.396 | 0.0156 |
| 2 | 0.1280 | 9.30 | 10.813 | 19.768 | 12.507 | 0.2458 |
| 3 | 0.7094 | 70.69 | 100.353 | 8.165 | 14.012 | 0.0607 |
| 4 | 3.2960 | 82.80 | 49.984 | 3.160 | 6.451 | 0.0052 |
| 5 | 260.6578 | 4160.10 | 0.372 | 0.081 | 0.081 | 0.0000 |

Here N = 2 × 1.4151 = 2.8301 per eV, which is kept at every width. Averaged over the patterns:

| Group | r | Frequency times √r (THz) | λ at 0.05 eV | λ at 0.1 eV | λ at 0.15 eV | λ at 0.2 eV | λ at 0.3 eV |
| --- | --- | --- | --- | --- | --- | --- | --- |
| 1 | 1.591 | 1.12 | 0.0097 | 0.0129 | 0.0208 | 0.0311 | 0.0700 |
| 2 | 1.125 | 2.37 | 0.1692 | 0.1441 | 0.1329 | 0.1633 | 0.1680 |
| 3 | 0.921 | 4.91 | 0.0177 | 0.0333 | 0.0782 | 0.1068 | 0.1071 |
| 4 | 1.062 | 17.13 | 0.0069 | 0.0092 | 0.0146 | 0.0181 | 0.0188 |
| 5 | 1.141 | 75.14 | 0.0000 | 0.0000 | 0.0000 | 0.0000 | 0.0000 |
| Sum |  |  | 0.2035 | 0.1995 | 0.2465 | 0.3192 | 0.3639 |

### The small supercell, of 40 atoms

Its vectors are 3.57, 11.65 and 21.42 Å long. The potential's phonons, in THz, are:

```
0.32i 0.41 0.45 0.54 0.65 0.70 0.78 0.90 0.93 0.98 1.04 1.06 1.18 1.21 1.29 1.37
1.38 1.47 1.50 1.54 1.57 1.60 1.67 1.68 1.79 1.81 1.83 1.85 2.12 2.15 2.20 2.27
2.31 2.39 2.44 2.45 2.53 2.63 2.70 2.77 2.84 2.95 3.18 3.22 3.26 3.32 3.42 3.65
3.66 3.69 3.70 3.73 3.83 3.95 4.10 4.30 4.31 4.38 4.42 4.45 4.48 4.55 4.56 4.57
4.64 4.66 4.73 4.75 4.88 4.96 4.97 5.08 5.16 5.18 5.19 5.30 5.30 5.33 5.39 5.49
5.58 5.69 5.73 5.84 5.96 6.05 6.08 6.13 6.65 6.67 6.76 6.82 6.91 7.17 7.22 7.30
7.67 7.80 11.50 12.44 12.74 14.38 16.27 16.34 16.95 19.62 20.39 21.10 22.06 22.80 70.02 70.24
70.32 70.39 70.50 70.55 70.59
```

| Group | Modes | From (THz) | To (THz) | Geometric mean (THz) | Share on N | Share on As | Share on Se | Share on Sb | Share on Ta |
| --- | --- | --- | --- | --- | --- | --- | --- | --- | --- |
| 1 | 13 | 0.41 | 1.21 | 0.79 | 0.55 | 0.11 | 0.11 | 0.18 | 0.05 |
| 2 | 28 | 1.29 | 2.95 | 1.98 | 0.45 | 0.10 | 0.15 | 0.13 | 0.16 |
| 3 | 56 | 3.18 | 7.80 | 4.96 | 0.27 | 0.18 | 0.31 | 0.09 | 0.14 |
| 4 | 12 | 11.50 | 22.80 | 16.79 | 0.96 | 0.00 | 0.01 | 0.00 | 0.03 |
| 5 | 7 | 70.02 | 70.59 | 70.37 | 1.00 | 0.00 | 0.00 | 0.00 | 0.00 |

At rest, on a 7×3×2 mesh of 21 distinct wave vectors, VASP gave the lines below. Each batch of displaced runs had its own run at rest, so n and P can differ in their last digits from those shown.

```
       N       E                     dE             d eps       ncg     rms          rms(c)
DAV:   1    -0.715793515641E+03   -0.71579E+03   -0.12920E+01 15400   0.199E+01    0.697E+01
DAV:   2    -0.715428750163E+03    0.36477E+00   -0.16293E+00 15870   0.109E+01    0.459E+01
DAV:   3    -0.715584487139E+03   -0.15574E+00   -0.11387E+00 16610   0.647E+00    0.197E+00
DAV:   4    -0.715445256189E+03    0.13923E+00   -0.35670E-01 15350   0.466E+00    0.695E-01
DAV:   5    -0.715452287519E+03   -0.70313E-02   -0.11587E-01 16520   0.175E+00    0.949E-01
DAV:   6    -0.715453546032E+03   -0.12585E-02   -0.26977E-02 16400   0.101E+00    0.374E-01
DAV:   7    -0.715453710078E+03   -0.16405E-03   -0.64668E-03 15930   0.526E-01    0.239E-01
DAV:   8    -0.715453734793E+03   -0.24715E-04   -0.26801E-03 15020   0.440E-01    0.980E-02
DAV:   9    -0.715453758185E+03   -0.23392E-04   -0.15070E-03 15180   0.210E-01    0.928E-02
DAV:  10    -0.715453788323E+03   -0.30138E-04   -0.57535E-04 15590   0.122E-01    0.190E-02
DAV:  11    -0.715453799915E+03   -0.11592E-04   -0.17326E-04 13020   0.896E-02    0.980E-03
DAV:  12    -0.715453804448E+03   -0.45324E-05   -0.56461E-05  9410   0.360E-02    0.752E-03
DAV:  13    -0.715453807519E+03   -0.30717E-05   -0.20347E-05  8420   0.385E-02
   1 F= -.71545381E+03 E0= -.71543761E+03  d E =-.323959E-01
 E-fermi :   2.7730
```

The root mean square force is 0.058 eV/Å. The levels within 0.45 eV of the Fermi level, measured from it, are:

```
(0, 0, 0.25): −0.213 0.292 0.342
(0, 0.333, −0.25): −0.349 −0.212 0.313 0.394
(0, 0.333, 0.25): −0.349 −0.212 0.313 0.394
(0.143, −0.333, −0.25): −0.387 −0.374 0.104
(0.143, −0.333, 0.25): −0.387 −0.375 0.104
(0.143, 0, −0.25): −0.383 0.141
(0.143, 0, 0.25): −0.383 0.141
(0.143, 0.333, −0.25): −0.354 −0.300 0.065
(0.143, 0.333, 0.25): −0.354 −0.300 0.065
(0.286, −0.333, −0.25): −0.289 −0.106
(0.286, −0.333, 0.25): −0.289 −0.106
(0.286, 0, −0.25): −0.279 −0.107
(0.286, 0, 0.25): −0.279 −0.106
(0.286, 0.333, −0.25): −0.328 −0.103
(0.286, 0.333, 0.25): −0.328 −0.103
```

With Gaussians of 0.15 eV this mesh has n = 1.6013 states per eV and spin, and its pairs of different states have the weight P = 1.0261 per eV².

As an example of the elements, these are the sizes in meV of pattern 1's ΔH among the levels nearest the Fermi level at (0.143, 0.333, 0.25), which lie at −0.889, −0.725, −0.537, −0.354, −0.300 and 0.065 eV:

```
Group 1
   0.50    0.43    0.25    0.25    0.79    0.80
   0.43    1.20    1.55    0.12    0.90    0.11
   0.25    1.55    1.30    0.07    0.81    1.29
   0.25    0.12    0.07    0.90    0.89    0.93
   0.79    0.90    0.81    0.89    0.55    0.71
   0.80    0.11    1.29    0.93    0.71    2.15
Group 2
   3.81    1.10    1.62    2.78    1.34    1.12
   1.10    0.20    1.54    1.26    1.14    0.57
   1.62    1.54    0.30    2.98    0.25    1.57
   2.78    1.26    2.98    2.20    0.76    1.95
   1.34    1.14    0.25    0.76    2.65    1.35
   1.12    0.57    1.57    1.95    1.35    1.55
Group 3
   2.50    5.93    7.37    6.55    1.59    6.65
   5.93    1.59    5.39    4.18    0.43    3.21
   7.37    5.39    8.89    7.22    1.10   13.45
   6.55    4.18    7.22   10.31    3.14    5.42
   1.59    0.43    1.10    3.14    0.81    2.61
   6.65    3.21   13.45    5.42    2.61    7.16
Group 4
   9.26    4.03    3.56    2.86    0.64    5.31
   4.03    4.39    1.28    1.99    0.53    4.73
   3.56    1.28    4.68    7.55    1.68    5.03
   2.86    1.99    7.55    3.28    1.58    9.20
   0.64    0.53    1.68    1.58    2.30    1.37
   5.31    4.73    5.03    9.20    1.37    9.87
Group 5
   1.65    0.52    0.16    0.22    0.07    0.23
   0.52    2.65    0.17    0.38    0.07    0.20
   0.16    0.17    2.10    0.37    0.24    0.08
   0.22    0.38    0.37    2.05    0.09    0.40
   0.07    0.07    0.24    0.09    2.55    0.11
   0.23    0.20    0.08    0.40    0.11    2.15
```

Pattern 1. VASP's last line for each group, forward and then reversed:

```
   1 F= -.71545338E+03 E0= -.71543721E+03  d E =-.323326E-01
   1 F= -.71545295E+03 E0= -.71543671E+03  d E =-.324855E-01
   1 F= -.71545352E+03 E0= -.71543744E+03  d E =-.321561E-01
   1 F= -.71545193E+03 E0= -.71543558E+03  d E =-.327047E-01
   1 F= -.71544943E+03 E0= -.71543405E+03  d E =-.307647E-01
   1 F= -.71543960E+03 E0= -.71542266E+03  d E =-.338668E-01
   1 F= -.71542686E+03 E0= -.71541030E+03  d E =-.331103E-01
   1 F= -.71542901E+03 E0= -.71541317E+03  d E =-.316884E-01
   1 F= -.71388572E+03 E0= -.71386960E+03  d E =-.322321E-01
   1 F= -.71423984E+03 E0= -.71422352E+03  d E =-.326269E-01
```

| Group | A² (meV) | DFT's work (meV) | S (meV²/eV²) | D (meV²) | Mean square (meV²) | Its λ |
| --- | --- | --- | --- | --- | --- | --- |
| 1 | 0.0493 | 1.43 | 0.301 | 0.237 | 0.260 | 0.0041 |
| 2 | 0.0728 | 2.47 | 1.400 | 3.304 | 2.528 | 0.0430 |
| 3 | 0.3994 | 19.40 | 27.381 | 36.244 | 32.418 | 0.1286 |
| 4 | 3.8645 | 51.82 | 23.122 | 13.774 | 17.279 | 0.0059 |
| 5 | 354.0109 | 2821.30 | 0.099 | 0.642 | 0.424 | 0.0000 |

Pattern 2. VASP's last line for each group, forward and then reversed:

```
   1 F= -.71545301E+03 E0= -.71543676E+03  d E =-.324983E-01
   1 F= -.71545399E+03 E0= -.71543784E+03  d E =-.322860E-01
   1 F= -.71545022E+03 E0= -.71543386E+03  d E =-.327060E-01
   1 F= -.71545293E+03 E0= -.71543686E+03  d E =-.321295E-01
   1 F= -.71544077E+03 E0= -.71542377E+03  d E =-.339833E-01
   1 F= -.71544566E+03 E0= -.71543022E+03  d E =-.308843E-01
   1 F= -.71542535E+03 E0= -.71540986E+03  d E =-.309909E-01
   1 F= -.71541544E+03 E0= -.71539856E+03  d E =-.337643E-01
   1 F= -.71387605E+03 E0= -.71385983E+03  d E =-.324220E-01
   1 F= -.71389298E+03 E0= -.71387679E+03  d E =-.323710E-01
```

| Group | A² (meV) | DFT's work (meV) | S (meV²/eV²) | D (meV²) | Mean square (meV²) | Its λ |
| --- | --- | --- | --- | --- | --- | --- |
| 1 | 0.0457 | 1.27 | 0.271 | 0.513 | 0.414 | 0.0070 |
| 2 | 0.1542 | 5.55 | 4.483 | 4.137 | 4.231 | 0.0340 |
| 3 | 0.4280 | 21.68 | 21.935 | 41.723 | 33.596 | 0.1243 |
| 4 | 5.4459 | 67.15 | 38.504 | 49.072 | 44.469 | 0.0108 |
| 5 | 399.2621 | 3181.77 | 0.015 | 0.034 | 0.026 | 0.0000 |

Pattern 3. VASP's last line for each group, forward and then reversed:

```
   1 F= -.71545361E+03 E0= -.71543755E+03  d E =-.321187E-01
   1 F= -.71545304E+03 E0= -.71543676E+03  d E =-.325672E-01
   1 F= -.71545036E+03 E0= -.71543396E+03  d E =-.328100E-01
   1 F= -.71545324E+03 E0= -.71543730E+03  d E =-.318713E-01
   1 F= -.71544189E+03 E0= -.71542586E+03  d E =-.320609E-01
   1 F= -.71543862E+03 E0= -.71542212E+03  d E =-.330022E-01
   1 F= -.71541619E+03 E0= -.71539977E+03  d E =-.328447E-01
   1 F= -.71541843E+03 E0= -.71540248E+03  d E =-.319002E-01
   1 F= -.71336476E+03 E0= -.71334854E+03  d E =-.324373E-01
   1 F= -.71300771E+03 E0= -.71299155E+03  d E =-.323151E-01
```

| Group | A² (meV) | DFT's work (meV) | S (meV²/eV²) | D (meV²) | Mean square (meV²) | Its λ |
| --- | --- | --- | --- | --- | --- | --- |
| 1 | 0.0431 | 0.62 | 0.139 | 0.871 | 0.577 | 0.0103 |
| 2 | 0.1332 | 3.46 | 1.589 | 5.479 | 3.906 | 0.0363 |
| 3 | 0.5547 | 28.20 | 19.060 | 37.040 | 29.666 | 0.0847 |
| 4 | 5.7098 | 72.90 | 36.032 | 23.287 | 28.029 | 0.0065 |
| 5 | 575.1800 | 4615.95 | 0.081 | 0.281 | 0.200 | 0.0000 |

Here N = 1 × 1.4151 = 1.4151 per eV, which is kept at every width. Averaged over the patterns:

| Group | r | Frequency times √r (THz) | λ at 0.05 eV | λ at 0.1 eV | λ at 0.15 eV | λ at 0.2 eV | λ at 0.3 eV |
| --- | --- | --- | --- | --- | --- | --- | --- |
| 1 | 1.828 | 1.07 | 0.0054 | 0.0063 | 0.0071 | 0.0074 | 0.0084 |
| 2 | 1.142 | 2.12 | 0.0166 | 0.0237 | 0.0378 | 0.0413 | 0.0345 |
| 3 | 0.893 | 4.69 | 0.0721 | 0.0886 | 0.1125 | 0.1370 | 0.1482 |
| 4 | 1.070 | 17.36 | 0.0033 | 0.0045 | 0.0077 | 0.0096 | 0.0094 |
| 5 | 1.141 | 75.17 | 0.0000 | 0.0000 | 0.0000 | 0.0000 | 0.0000 |
| Sum |  |  | 0.0974 | 0.1232 | 0.1652 | 0.1952 | 0.2005 |

### The coupling and the temperature

| Gaussians' width (eV) | States per eV and atom at the Fermi level | λ in 80 atoms, at a fixed density of states | λ in 40 atoms, at a fixed density of states |
| --- | --- | --- | --- |
| 0.05 | 0.0612 | 0.204 | 0.097 |
| 0.1 | 0.0708 | 0.200 | 0.123 |
| 0.15 | 0.0787 | 0.246 | 0.165 |
| 0.2 | 0.0839 | 0.319 | 0.195 |
| 0.3 | 0.0925 | 0.364 | 0.200 |

The main supercell's patterns give 0.216, 0.196 and 0.327 at 0.15 eV, and their mean is λ = 0.246. Each group's standard deviation over the patterns, as a share of its mean and pooled over the supercells, is 0.55, 0.53, 0.30, 0.62 and 0.82. Times its part of λ and over √3, these give 0.0066, 0.0406, 0.0134, 0.0052 and 0.0000, which in quadrature are the sampling error. The other errors are the difference from the smaller supercell, the average's largest change over the widths at which its mesh keeps half its density of states, and the density of states' error, given above:

| Sampling | Difference from the smaller cell, its sampling included | Gaussians' width in the average | In the density of states | In quadrature |
| --- | --- | --- | --- | --- |
| 0.044 | 0.081 | 0.117 | 0.001 | 0.149 |

At 47.99 K for each THz the groups' frequencies are 54, 114, 235, 822 and 3606 K. Weighted by their parts of λ, their logarithmic mean is ω_log = 151 K and their root mean square is ω₂ = 255 K.

Allen and Dynes's formula is Tc = f₁ f₂ (ω_log/1.2) exp[−1.04 (1 + λ)/(λ − μ* (1 + 0.62 λ))], with f₁ = [1 + (λ/(2.46 (1 + 3.8 μ*)))^(3/2)]^(1/3) and f₂ = 1 + (ω₂/ω_log − 1) λ²/(λ² + (1.82 (1 + 6.3 μ*) ω₂/ω_log)²). It is zero where the denominator isn't positive. For μ* = 0.1 the denominator is 0.131, f₁ = 1.006 and f₂ = 1.002. In K, at λ and at the two ends of its bar:

| Coulomb repulsion μ*, a setting | At λ = 0.25 | At λ = 0.10 | At λ = 0.40 |
| --- | --- | --- | --- |
| 0 | 0.67 | under 0.01 | 3.3 |
| 0.1 | under 0.01 | under 0.01 | 0.61 |
| 0.13 | under 0.01 | under 0.01 | 0.26 |
| 0.16 | under 0.01 | under 0.01 | 0.08 |

The electrons' heat capacity is γT, with γ = (π²k²/3) × 0.0708 per eV and atom × (1 + λ) = 0.208 mJ/K² for a mole of atoms.

The density's relative error, 0.003, moves both factors, and λ's other errors come to 0.149, so γ's bar is 0.167 × √(0.149² + [0.003 × (1 + 2λ)]²) = 0.025 mJ/K². The smaller supercell has ω_log = 187 K.

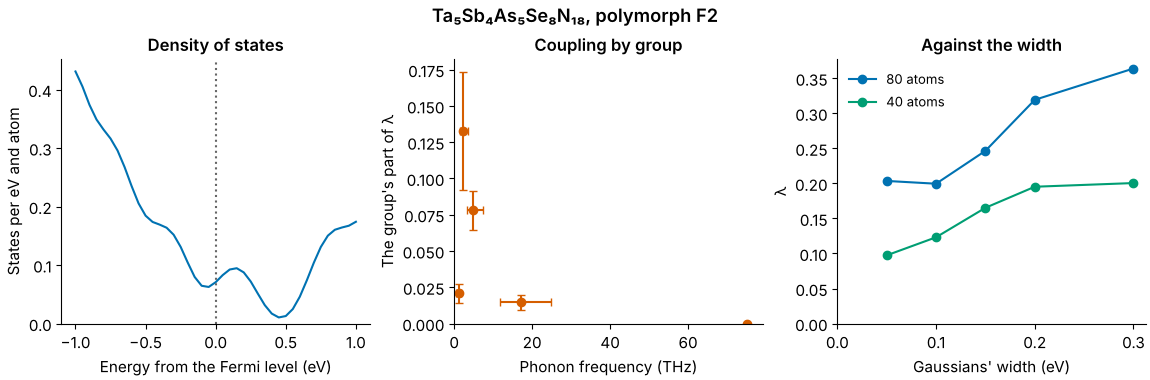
The density of states of both spins, with Gaussians of 0.1 eV (left). Each group of phonons' part of the coupling λ in the main supercell, with its range of frequencies and its sampling error (middle). The whole of λ against the width of the Gaussians that stand for the Fermi surface, at a fixed density of states (right).

### Limits

The carriers' calculation finds plasma energies of 0.00, 0.20 and 2.11 eV, so the Fermi surface is nearly flat sheets, which nest. Such a metal's coupling can drive a distortion in place of pairing, its λ need not converge as the Gaussians narrow, and the isotropic theory doesn't hold for it.

So λ, the mean phonon, the Sommerfeld coefficient and the temperatures are all formal, for an undistorted metal without moments.

The strongest group's part scatters by 53% between patterns, pooled over the 6 patterns of both supercells. The main supercell's 3 can't average that out. So λ may be well off in either direction.

λ changes by over a quarter among the Gaussians' widths that were tried, on a mesh of 12 wave vectors. Its bar holds that change, and no finer mesh was tried.

The main supercell holds 2 of the phonons' wave vectors, and the smaller one Γ alone. In the smaller one, pairs of different states have 40% of the weight, against 42% in the main one, and the states' own shifts stand in for the rest.

The Coulomb repulsion μ* wasn't calculated, so the temperature is given for several settings, and always with the same mean phonon.

Every mode takes its group's mean correction to the stiffness, though the coupling itself softens the modes that couple most. Using the mean therefore tends to underestimate λ, which no bar covers.

The theory is isotropic and harmonic. Spin polarisation, spin fluctuations and spin–orbit coupling are left out, and no bar covers those or the functional's error.

Relaxed in PET-MAD the atoms moved by up to 0.67 Å, so its curvatures were taken at DFT's positions.

Modes that are imaginary or under 0.25 THz in PET-MAD, which need not be so in DFT, are left out: 2 of the supercell's 237.

### Wall time and hardware

Phonons by finite displacements in PET-MAD, supercells of 80 and 40 atoms: 122 s of wall time on 16 virtual x86-64 CPUs (AMD EPYC), loading included
VASP, r²SCAN+rVV10, 40 atoms on 105 wave vectors: 2863 s of wall time on 60 virtual x86-64 CPUs
VASP, r²SCAN+rVV10, displaced supercell of 80 atoms on 12 wave vectors: a median of 990 s of wall time each over 30 runs, on 60 virtual x86-64 CPUs
VASP, r²SCAN+rVV10, displaced supercell of 40 atoms on 21 wave vectors: a median of 464 s of wall time each over 30 runs, on 60 virtual x86-64 CPUs

